# Simulated properties of VBSO3, polymorph S57

The nominal charges in VBSO3 are V +5, B +3, S -2 and O -2. A structure search gave the polymorphs and their orderings their names. “The learned potential” is the interatomic potential of that search. Our DFT code, like VASP, is a plane-wave DFT code. r²SCAN+EpsX is a hybrid whose share of exact exchange is set by the crystal's calculated ε∞. These logs supplement a report on the compound, whose other calculations supply the inputs that aren't derived here.

S57, an ordered state, as relaxed in r²SCAN+rVV10 with no U, in fractional coordinates:
P-1; a 4.837, b 6.245, c 10.290, α 90.6, β 99.3, γ 106.1
V 2i 0.250 0.676 0.289
V 2i 0.068 0.153 0.589
B 2i 0.858 0.306 0.319
B 2i 0.692 0.813 0.744
S 2i 0.513 0.743 0.105
S 2i 0.085 0.679 0.044
O 2i 0.820 0.031 0.714
O 2i 0.130 0.851 0.578
O 2i 0.935 0.540 0.367
O 2i 0.584 0.248 0.232
O 2i 0.132 0.329 0.253
O 2i 0.456 0.274 0.588
V has 5 or 6 S/O at 1.70–2.52 Å; B has 3 or 4 O at 1.35–1.57 Å; S–S contacts of 1.99–2.28 Å; V–V contacts of 2.51–2.56 Å.
By those neighbours, the V polyhedra share corners and edges with one another and form chains; the B polyhedra share corners with one another and form chains. All the bonds between cations and anions together form sheets.

A calculation below may use another cell or other axes, or relax the structure again.

## Thermal expansion and heat capacity of polymorph S57

The phonons here are calculated in the learned interatomic potential that was used for the structure search.

A harmonic crystal doesn't expand. A real one does because its frequencies change with strain, so that straining it can lower the phonons' free energy at the cost of some elastic energy. Two routes are taken. The first expands to first order about the static structure, which gives every direction. The second finds the least of the free energy over several volumes, which also gives the bulk modulus against temperature, but it keeps the static shape of the cell at each volume. Neither includes the change of frequency that the phonons' own amplitudes bring.

### Polymorph S57

The structure (P-1, 24 atoms) was taken from DFT and relaxed again in the learned potential, since phonons need a structure at rest in the forces that are used. Its volume went from 12.256 to 12.923 Å³ per atom, a change of 5.4%, and the furthest that an atom moved within the cell was 0.336 Å. The conventional cell is then a = 4.922, b = 6.177 and c = 10.841 Å, with α = 85.6°, β = 101.2° and γ = 106.3°.

The force constants come from moving each of the 24 atoms of the primitive cell by ±0.02 Å along three axes, in a supercell of 2952 atoms. On a mesh of 12×10×6 wave vectors, which avoids Γ, the frequencies reach 41.33 THz and average 14.90 THz. The lowest is 0.32 THz, so none is imaginary.

The mesh's modes are spread as follows, per atom of the crystal. Each mode is divided among the elements by their shares of its kinetic energy.

| Frequency (THz) | All | B | O | S | V |
| --- | --- | --- | --- | --- | --- |
| 0.00 to 1.38 | 0.0227 | 0.0008 | 0.0046 | 0.0124 | 0.0048 |
| 1.38 to 2.76 | 0.1406 | 0.0039 | 0.0297 | 0.0771 | 0.0299 |
| 2.76 to 4.13 | 0.2264 | 0.0069 | 0.0671 | 0.0962 | 0.0562 |
| 4.13 to 5.51 | 0.1800 | 0.0099 | 0.0884 | 0.0337 | 0.0480 |
| 5.51 to 6.89 | 0.2289 | 0.0117 | 0.0874 | 0.0654 | 0.0645 |
| 6.89 to 8.27 | 0.2301 | 0.0121 | 0.1201 | 0.0484 | 0.0494 |
| 8.27 to 9.64 | 0.1406 | 0.0069 | 0.0864 | 0.0162 | 0.0312 |
| 9.64 to 11.02 | 0.1400 | 0.0071 | 0.0734 | 0.0161 | 0.0434 |
| 11.02 to 12.40 | 0.1933 | 0.0129 | 0.0900 | 0.0464 | 0.0440 |
| 12.40 to 13.78 | 0.0980 | 0.0176 | 0.0575 | 0.0041 | 0.0188 |
| 13.78 to 15.16 | 0.0660 | 0.0060 | 0.0468 | 0.0005 | 0.0127 |
| 15.16 to 16.53 | 0.1773 | 0.0180 | 0.1114 | 0.0148 | 0.0330 |
| 16.53 to 17.91 | 0.1560 | 0.0155 | 0.0575 | 0.0677 | 0.0153 |
| 17.91 to 19.29 | 0.0877 | 0.0126 | 0.0662 | 0.0004 | 0.0086 |
| 19.29 to 20.67 | 0.1034 | 0.0265 | 0.0695 | 0.0001 | 0.0072 |
| 20.67 to 22.04 | 0.1521 | 0.0620 | 0.0818 | 0.0001 | 0.0082 |
| 22.04 to 23.42 | 0.0735 | 0.0193 | 0.0490 | 0.0001 | 0.0051 |
| 23.42 to 24.80 | 0.0833 | 0.0031 | 0.0651 | 0.0002 | 0.0149 |
| 24.80 to 26.18 | 0.0833 | 0.0131 | 0.0674 | 0.0000 | 0.0028 |
| 26.18 to 27.56 | 0.0013 | 0.0004 | 0.0009 | 0.0000 | 0.0000 |
| 27.56 to 28.93 | 0.0589 | 0.0172 | 0.0413 | 0.0000 | 0.0004 |
| 28.93 to 30.31 | 0.0250 | 0.0084 | 0.0165 | 0.0000 | 0.0002 |
| 30.31 to 31.69 | 0.0646 | 0.0447 | 0.0194 | 0.0000 | 0.0005 |
| 31.69 to 33.07 | 0.0169 | 0.0111 | 0.0057 | 0.0000 | 0.0002 |
| 33.07 to 34.44 | 0.0833 | 0.0360 | 0.0470 | 0.0000 | 0.0004 |
| 34.44 to 35.82 | 0.0291 | 0.0206 | 0.0083 | 0.0000 | 0.0001 |
| 35.82 to 37.20 | 0.0541 | 0.0385 | 0.0154 | 0.0000 | 0.0001 |
| 37.20 to 38.58 | 0.0002 | 0.0002 | 0.0001 | 0.0000 | 0.0000 |
| 38.58 to 39.96 | 0.0025 | 0.0018 | 0.0007 | 0.0000 | 0.0000 |
| 39.96 to 41.33 | 0.0808 | 0.0552 | 0.0254 | 0.0000 | 0.0001 |

#### Heat capacity and entropy

With x = hν/kT, a mode adds k·x²eˣ/(eˣ − 1)² to the heat capacity, k[x/(eˣ − 1) − ln(1 − e⁻ˣ)] to the entropy, and hν/2 + kT ln(1 − e⁻ˣ) to the free energy. These are averaged over the mesh, and given per atom. The mean square frequency is 324.34 THz², which corresponds to a Debye temperature of (h/k)·√(5⟨ν²⟩/3) = 1116 K.

| T (K) | Free energy (meV) | Energy (meV) | Entropy (k) | Cv (k) | Cv (J/(g K)) |
| --- | --- | --- | --- | --- | --- |
| 0 | 92.44 | 92.44 | 0.0000 | 0.0000 | 0.0000 |
| 30 | 92.41 | 92.53 | 0.0455 | 0.1138 | 0.0400 |
| 40 | 92.35 | 92.66 | 0.0898 | 0.2001 | 0.0704 |
| 50 | 92.25 | 92.87 | 0.1444 | 0.2934 | 0.1032 |
| 75 | 91.77 | 93.76 | 0.3084 | 0.5308 | 0.1867 |
| 100 | 90.91 | 95.15 | 0.4922 | 0.7546 | 0.2655 |
| 125 | 89.64 | 97.00 | 0.6829 | 0.9590 | 0.3374 |
| 150 | 87.96 | 99.27 | 0.8745 | 1.1449 | 0.4028 |
| 200 | 83.38 | 104.92 | 1.2495 | 1.4667 | 0.5160 |
| 250 | 77.22 | 111.82 | 1.6059 | 1.7290 | 0.6082 |
| 300 | 69.58 | 119.74 | 1.9406 | 1.9411 | 0.6828 |
| 350 | 60.53 | 128.49 | 2.2531 | 2.1118 | 0.7429 |
| 400 | 50.19 | 137.89 | 2.5444 | 2.2494 | 0.7913 |
| 450 | 38.64 | 147.83 | 2.8160 | 2.3606 | 0.8305 |
| 500 | 25.95 | 158.21 | 3.0696 | 2.4510 | 0.8623 |
| 600 | −2.52 | 179.95 | 3.5292 | 2.5859 | 0.9097 |
| 700 | −34.72 | 202.66 | 3.9352 | 2.6789 | 0.9424 |
| 800 | −70.22 | 226.04 | 4.2975 | 2.7448 | 0.9656 |
| 900 | −108.68 | 249.91 | 4.6237 | 2.7930 | 0.9825 |
| 1000 | −149.82 | 274.14 | 4.9199 | 2.8290 | 0.9952 |

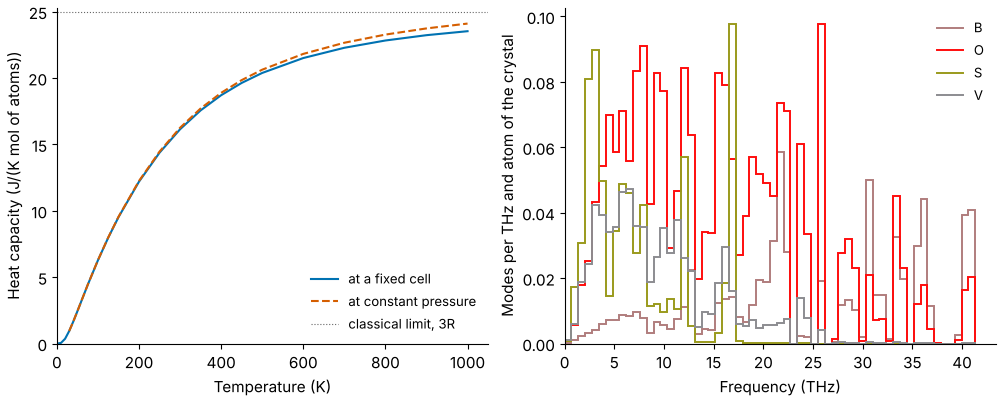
The lattice's heat capacity in S57 (left), and the density of the phonons from which it comes, divided among the elements by their shares of each mode's kinetic energy (right).

#### Stiffness

The cell was strained by ±0.6% in each of the six Voigt directions, with shears as engineering strains, and its atoms were relaxed each time. x, y and z are the Cartesian axes in which the conventional cell's unit vectors are a = (0.999, −0.004, 0.039), b = (−0.284, −0.958, −0.027), c = (−0.156, −0.006, −0.988). Stresses are in GPa, and positive in tension.

| Strain | xx | yy | zz | yz | xz | xy | Energy (meV/atom) | Largest shift (Å) |
| --- | --- | --- | --- | --- | --- | --- | --- | --- |
| +xx | 0.722 | 0.340 | 0.084 | 0.066 | 0.044 | −0.015 | 0.177 | 0.023 |
| −xx | −0.774 | −0.346 | −0.087 | −0.076 | −0.042 | 0.017 | 0.185 | 0.024 |
| +yy | 0.336 | 1.460 | 0.141 | 0.034 | 0.034 | 0.170 | 0.355 | 0.014 |
| −yy | −0.350 | −1.484 | −0.148 | −0.026 | −0.032 | −0.181 | 0.358 | 0.016 |
| +zz | 0.083 | 0.140 | 0.352 | 0.025 | 0.004 | −0.006 | 0.090 | 0.017 |
| −zz | −0.087 | −0.150 | −0.366 | −0.022 | −0.005 | 0.005 | 0.092 | 0.017 |
| +yz | 0.071 | 0.032 | 0.024 | 0.137 | 0.025 | 0.024 | 0.037 | 0.011 |
| −yz | −0.071 | −0.029 | −0.023 | −0.134 | −0.027 | −0.022 | 0.036 | 0.012 |
| +xz | 0.043 | 0.033 | 0.005 | 0.026 | 0.041 | 0.015 | 0.014 | 0.014 |
| −xz | −0.043 | −0.033 | −0.004 | −0.025 | −0.041 | −0.016 | 0.014 | 0.014 |
| +xy | −0.015 | 0.176 | −0.005 | 0.024 | 0.016 | 0.380 | 0.096 | 0.008 |
| −xy | 0.017 | −0.175 | 0.006 | −0.022 | −0.016 | −0.379 | 0.095 | 0.008 |

Each column of the stiffness is the difference between two such stresses over 0.012. So C₁₁ = (0.722 − (−0.774))/0.012 = 124.7 GPa. Making the matrix symmetric and giving it the relaxed structure's symmetry changes no entry by more than 0.1 GPa.

| C (GPa) | xx | yy | zz | yz | xz | xy |
| --- | --- | --- | --- | --- | --- | --- |
| xx | 124.7 | 57.2 | 14.2 | 11.8 | 7.2 | −2.7 |
| yy | 57.2 | 245.4 | 24.1 | 5.0 | 5.5 | 29.2 |
| zz | 14.2 | 24.1 | 59.8 | 3.9 | 0.8 | −1.0 |
| yz | 11.8 | 5.0 | 3.9 | 22.6 | 4.3 | 3.8 |
| xz | 7.2 | 5.5 | 0.8 | 4.3 | 6.8 | 2.6 |
| xy | −2.7 | 29.2 | −1.0 | 3.8 | 2.6 | 63.2 |

Its least eigenvalue is 5.5 GPa, so it resists every strain. Its inverse is the compliance S, and one over the sum of S's upper left nine entries is the static bulk modulus under even pressure, 43.6 GPa.

#### Grüneisen parameters

The force constants were calculated again in each of the twelve strained cells. A mode with eigenvector e and angular frequency ω then has γᵢ = −⟨e|∂D/∂εᵢ|e⟩/(2ω²) = −∂ln ω/∂εᵢ, where D is the dynamical matrix, and its volume parameter is the mean of γ along x, y and z. The optical modes at Γ are these. Modes within 0.005 THz share their mean. No separate long-range electric term is added to the phonons, so the splitting of longitudinal from transverse optical modes is missing at Γ and rough near it.

| Mode | THz | Mostly | γ xx | γ yy | γ zz | γ volume |
| --- | --- | --- | --- | --- | --- | --- |
| 4 | 0.87 | S 76% | 11.08 | −4.66 | −3.92 | 0.83 |
| 5 | 1.59 | O 42% | 1.02 | −3.08 | 0.95 | −0.37 |
| 6 | 2.29 | S 48% | −1.04 | 1.77 | 2.35 | 1.03 |
| 7 | 2.60 | S 53% | −0.17 | −1.09 | 1.69 | 0.14 |
| 8 | 2.80 | S 93% | −2.05 | 2.18 | 1.83 | 0.65 |
| 9 | 2.98 | S 72% | −0.53 | −0.12 | 0.91 | 0.09 |
| 10 | 3.55 | V 44% | 0.33 | 0.94 | 1.69 | 0.99 |
| 11 | 3.65 | O 49% | −0.24 | −1.24 | 1.54 | 0.02 |
| 12 | 4.29 | O 77% | −0.09 | −1.10 | 1.56 | 0.12 |
| 13 | 4.55 | O 81% | 0.69 | −2.39 | 1.14 | −0.19 |
| 14 | 5.17 | S 62% | 0.43 | −0.04 | 0.30 | 0.23 |
| 15 | 5.59 | V 39% | 0.72 | −0.47 | 0.17 | 0.14 |
| 16 | 5.72 | O 48% | −0.66 | 0.98 | 0.95 | 0.42 |
| 17 | 6.14 | O 46% | −0.86 | −0.24 | 0.76 | −0.11 |
| 18 | 6.22 | S 57% | 0.90 | 0.83 | 2.82 | 1.52 |
| 19 | 6.64 | V 49% | −0.10 | 0.63 | 0.41 | 0.32 |
| 20 | 6.80 | O 60% | −0.33 | 0.33 | 0.35 | 0.12 |
| 21 | 7.24 | O 50% | 0.74 | 0.52 | 1.14 | 0.80 |
| 22 | 7.34 | O 73% | 0.32 | 0.41 | 0.87 | 0.54 |
| 23 | 7.66 | O 41% | 0.10 | −0.03 | 1.04 | 0.37 |
| 24 | 7.97 | O 65% | 0.06 | −0.57 | 0.26 | −0.08 |
| 25 | 7.99 | S 61% | 0.40 | 0.33 | 1.38 | 0.70 |
| 26 | 8.87 | O 63% | 0.14 | 0.73 | 0.59 | 0.48 |
| 27 | 8.99 | O 65% | 0.36 | 0.56 | 0.19 | 0.37 |
| 28 | 9.32 | O 85% | 0.12 | −0.28 | −0.20 | −0.12 |
| 29 | 9.55 | O 68% | 0.38 | 0.50 | 0.53 | 0.47 |
| 30 | 10.10 | O 38% | 0.69 | 0.63 | 0.38 | 0.57 |
| 31 | 10.27 | V 48% | 0.33 | 0.88 | 0.45 | 0.56 |
| 32 | 10.94 | V 46% | −0.05 | 0.40 | −0.28 | 0.02 |
| 33 | 11.11 | V 44% | 0.50 | 0.54 | 0.04 | 0.36 |
| 34 | 11.90 | O 66% | 0.39 | 0.78 | 0.28 | 0.49 |
| 35 | 12.03 | O 70% | 0.74 | 0.15 | 0.32 | 0.40 |
| 36 | 12.28 | S 87% | 0.50 | 0.58 | 0.20 | 0.42 |
| 37 | 12.61 | O 45% | 5.21 | 1.70 | 0.59 | 2.50 |
| 38 | 12.61 | O 47% | 5.21 | 1.70 | 0.59 | 2.50 |
| 39 | 14.64 | O 80% | 0.64 | 0.66 | 0.42 | 0.57 |
| 40 | 15.13 | O 67% | 0.36 | 0.86 | 0.35 | 0.52 |
| 41 | 15.34 | O 74% | 0.90 | 1.57 | 0.59 | 1.02 |
| 42 | 15.46 | O 69% | 0.93 | 0.86 | 0.36 | 0.72 |
| 43 | 15.62 | O 63% | 0.97 | 0.99 | 0.33 | 0.76 |
| 44 | 16.09 | O 51% | 1.49 | 1.51 | 0.41 | 1.14 |
| 45 | 16.56 | O 47% | 2.44 | 0.52 | 0.30 | 1.09 |
| 46 | 16.70 | O 64% | 2.09 | 1.34 | 0.37 | 1.27 |
| 47 | 16.77 | S 71% | 1.28 | 0.04 | 0.24 | 0.52 |
| 48 | 16.89 | S 59% | 1.59 | 0.17 | 0.32 | 0.69 |
| 49 | 18.16 | O 74% | 1.55 | 0.40 | 0.21 | 0.72 |
| 50 | 18.36 | O 74% | 1.52 | 0.45 | 0.25 | 0.74 |
| 51 | 19.95 | O 64% | 0.21 | 0.15 | 0.20 | 0.19 |
| 52 | 20.22 | O 71% | 0.09 | 0.36 | 0.21 | 0.22 |
| 53 | 20.44 | O 59% | 0.28 | 0.27 | 0.18 | 0.24 |
| 54 | 20.71 | O 72% | 0.50 | 0.53 | 0.27 | 0.43 |
| 55 | 21.35 | B 67% | 0.44 | 0.03 | 0.06 | 0.18 |
| 56 | 21.45 | B 55% | 0.46 | 0.11 | 0.12 | 0.23 |
| 57 | 22.04 | O 76% | 0.31 | 0.93 | 0.19 | 0.48 |
| 58 | 22.11 | O 80% | 0.26 | 0.86 | 0.20 | 0.44 |
| 59 | 23.70 | O 81% | −0.56 | 0.51 | 0.31 | 0.08 |
| 60 | 24.34 | O 75% | −0.36 | 0.63 | 0.27 | 0.18 |
| 61 | 25.84 | O 85% | 0.56 | 0.82 | 0.18 | 0.52 |
| 62 | 25.91 | O 81% | 0.63 | 0.79 | 0.19 | 0.54 |
| 63 | 28.94 | O 68% | 0.05 | 1.66 | 0.21 | 0.64 |
| 64 | 29.02 | O 69% | 0.07 | 1.76 | 0.21 | 0.68 |
| 65 | 30.64 | B 72% | −0.72 | 1.53 | 0.24 | 0.35 |
| 66 | 30.70 | B 70% | −0.73 | 1.58 | 0.24 | 0.36 |
| 67 | 33.52 | O 63% | 0.27 | 0.84 | 0.06 | 0.39 |
| 68 | 33.80 | O 61% | 0.26 | 0.79 | 0.08 | 0.38 |
| 69 | 35.55 | B 71% | 0.57 | 1.43 | 0.11 | 0.71 |
| 70 | 35.61 | B 71% | 0.56 | 1.43 | 0.13 | 0.71 |
| 71 | 39.96 | B 73% | 0.94 | 0.75 | 0.00 | 0.57 |
| 72 | 39.98 | B 72% | 0.94 | 0.75 | 0.00 | 0.56 |

Over the whole mesh, with the branches numbered by frequency at each wave vector:

| Branch | Range (THz) | Mean γ | Its standard deviation | Heat capacity at 300 K (k) | Mostly |
| --- | --- | --- | --- | --- | --- |
| 1 | 0.32 to 2.14 | 0.73 | 1.02 | 0.995 | S 53% |
| 2 | 0.45 to 2.42 | 0.65 | 0.61 | 0.991 | S 64% |
| 3 | 0.81 to 2.97 | 0.77 | 0.70 | 0.988 | S 48% |
| 4 | 0.98 to 3.15 | 0.47 | 0.55 | 0.985 | S 52% |
| 5 | 1.66 to 3.39 | 0.36 | 0.62 | 0.983 | S 51% |
| 6 | 2.02 to 3.55 | 0.55 | 0.47 | 0.980 | S 59% |
| 7 | 2.42 to 3.85 | 0.45 | 0.54 | 0.976 | S 48% |
| 8 | 2.62 to 4.57 | 0.17 | 0.50 | 0.973 | O 35% |
| 9 | 2.89 to 4.86 | 0.16 | 0.48 | 0.968 | O 37% |
| 10 | 3.22 to 4.98 | 0.10 | 0.38 | 0.963 | O 47% |
| 11 | 3.67 to 5.18 | 0.24 | 0.28 | 0.958 | O 52% |
| 12 | 4.31 to 5.42 | 0.28 | 0.34 | 0.952 | O 57% |
| 13 | 4.48 to 5.63 | 0.44 | 0.35 | 0.946 | O 54% |
| 14 | 5.09 to 5.80 | 0.52 | 0.30 | 0.939 | S 49% |
| 15 | 5.46 to 6.06 | 0.66 | 0.41 | 0.934 | O 41% |
| 16 | 5.66 to 6.22 | 0.61 | 0.35 | 0.929 | O 43% |
| 17 | 5.87 to 6.44 | 0.76 | 0.46 | 0.923 | O 39% |
| 18 | 6.24 to 6.71 | 1.10 | 0.39 | 0.917 | S 37% |
| 19 | 6.40 to 7.04 | 1.31 | 0.74 | 0.910 | V 36% |
| 20 | 6.69 to 7.23 | 1.06 | 0.64 | 0.903 | O 50% |
| 21 | 7.09 to 7.44 | 0.84 | 0.30 | 0.895 | O 55% |
| 22 | 7.30 to 7.77 | 0.71 | 0.21 | 0.888 | O 55% |
| 23 | 7.48 to 7.96 | 0.66 | 0.40 | 0.882 | O 50% |
| 24 | 7.70 to 8.11 | 0.60 | 0.27 | 0.877 | O 51% |
| 25 | 7.91 to 8.50 | 0.53 | 0.41 | 0.868 | O 52% |
| 26 | 8.18 to 9.18 | 0.64 | 0.29 | 0.853 | O 58% |
| 27 | 8.91 to 9.41 | 0.32 | 0.15 | 0.840 | O 63% |
| 28 | 9.21 to 9.87 | 0.42 | 0.20 | 0.828 | O 65% |
| 29 | 9.37 to 9.96 | 0.47 | 0.07 | 0.821 | O 67% |
| 30 | 9.78 to 10.27 | 0.50 | 0.10 | 0.811 | O 60% |
| 31 | 10.07 to 11.12 | 0.44 | 0.17 | 0.792 | O 43% |
| 32 | 10.76 to 11.41 | 0.24 | 0.11 | 0.776 | V 41% |
| 33 | 11.10 to 11.70 | 0.47 | 0.12 | 0.765 | O 45% |
| 34 | 11.63 to 12.02 | 0.58 | 0.23 | 0.747 | O 70% |
| 35 | 11.83 to 12.29 | 0.45 | 0.25 | 0.740 | O 61% |
| 36 | 12.24 to 12.34 | 0.34 | 0.16 | 0.732 | S 80% |
| 37 | 12.33 to 13.06 | 1.73 | 0.46 | 0.717 | O 55% |
| 38 | 12.48 to 13.14 | 1.72 | 0.32 | 0.713 | O 56% |
| 39 | 13.22 to 14.76 | 0.73 | 0.10 | 0.671 | O 75% |
| 40 | 14.00 to 15.15 | 0.70 | 0.13 | 0.648 | O 68% |
| 41 | 15.30 to 15.86 | 0.98 | 0.09 | 0.612 | O 74% |
| 42 | 15.46 to 16.02 | 0.94 | 0.11 | 0.605 | O 68% |
| 43 | 15.57 to 16.16 | 0.92 | 0.08 | 0.597 | O 60% |
| 44 | 15.90 to 16.43 | 0.87 | 0.13 | 0.587 | O 51% |
| 45 | 16.12 to 16.76 | 0.66 | 0.42 | 0.574 | S 54% |
| 46 | 16.52 to 16.97 | 0.49 | 0.24 | 0.566 | S 62% |
| 47 | 16.70 to 17.54 | 0.64 | 0.18 | 0.558 | O 44% |
| 48 | 16.86 to 17.56 | 0.69 | 0.18 | 0.551 | O 54% |
| 49 | 18.12 to 18.99 | 0.68 | 0.08 | 0.503 | O 76% |
| 50 | 18.34 to 19.16 | 0.65 | 0.07 | 0.496 | O 76% |
| 51 | 19.19 to 20.10 | 0.35 | 0.07 | 0.464 | O 68% |
| 52 | 19.28 to 20.32 | 0.33 | 0.06 | 0.459 | O 69% |
| 53 | 20.34 to 21.34 | 0.21 | 0.05 | 0.429 | O 59% |
| 54 | 20.58 to 21.49 | 0.23 | 0.13 | 0.420 | O 57% |
| 55 | 21.29 to 22.17 | 0.26 | 0.09 | 0.400 | B 49% |
| 56 | 21.39 to 22.23 | 0.29 | 0.10 | 0.396 | O 50% |
| 57 | 21.73 to 22.41 | 0.35 | 0.12 | 0.388 | O 68% |
| 58 | 22.07 to 22.66 | 0.38 | 0.09 | 0.381 | O 70% |
| 59 | 23.67 to 24.18 | 0.08 | 0.03 | 0.335 | O 79% |
| 60 | 23.96 to 24.40 | 0.14 | 0.03 | 0.326 | O 77% |
| 61 | 25.70 to 26.00 | 0.58 | 0.02 | 0.282 | O 81% |
| 62 | 25.83 to 26.18 | 0.59 | 0.04 | 0.279 | O 80% |
| 63 | 27.53 to 29.10 | 0.64 | 0.02 | 0.225 | O 69% |
| 64 | 27.60 to 29.45 | 0.58 | 0.06 | 0.220 | O 70% |
| 65 | 30.29 to 30.75 | 0.45 | 0.05 | 0.185 | B 70% |
| 66 | 30.64 to 32.43 | 0.40 | 0.02 | 0.167 | B 67% |
| 67 | 33.49 to 33.73 | 0.41 | 0.02 | 0.135 | O 58% |
| 68 | 33.55 to 34.03 | 0.39 | 0.01 | 0.132 | O 55% |
| 69 | 35.55 to 36.71 | 0.70 | 0.03 | 0.106 | B 71% |
| 70 | 35.60 to 37.23 | 0.69 | 0.04 | 0.104 | B 71% |
| 71 | 39.91 to 41.16 | 0.54 | 0.02 | 0.064 | B 69% |
| 72 | 39.97 to 41.33 | 0.53 | 0.02 | 0.063 | B 68% |

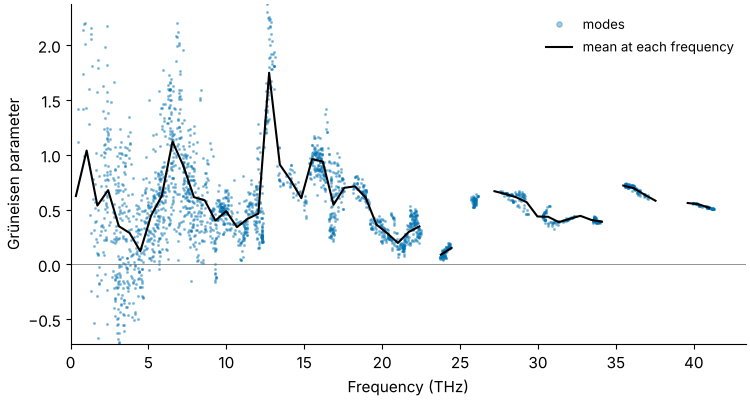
The volume Grüneisen parameters of 2,500 modes of S57 picked at random from the mesh, of which 15 lie outside the plot. A positive one softens as the crystal swells. Modes with a negative one hold 7.0% of the heat capacity at 300 K.

#### Expansion to first order

Warming at a fixed cell builds up a thermal pressure, positive in compression, whose slope with temperature is Σ c·γᵢ/V over the modes, where c is a mode's heat capacity. Letting the cell yield turns that into α = S·Σ c·γ/V. At 300 K, Cv = 1.9411 k per atom and V = 12.923 Å³ per atom, so Cv/V = 2.0737 MPa/K.

| Direction | γ, weighted by heat capacity | Thermal pressure's slope (MPa/K) | α (10⁻⁶/K) |
| --- | --- | --- | --- |
| xx | 0.825 | 1.711 | 14.31 |
| yy | 0.336 | 0.696 | −2.40 |
| zz | 0.605 | 1.255 | 19.06 |
| yz | 0.051 | 0.105 | −1.86 |
| xz | −0.026 | −0.053 | −23.98 |
| xy | 0.060 | 0.125 | 5.08 |

The first three add up to a volume coefficient of 31.0×10⁻⁶/K, and the shears are engineering strains. The tensor's principal values are −2.8, 4.7, 29.1×10⁻⁶/K. Zero-point motion alone swells the static cell by 1.03% in volume. The heat capacity at constant pressure adds T·V·α·C·α, which is 0.0136 k per atom at 300 K.

| T (K) | γ = αBV/Cv | α along a (10⁻⁶/K) | along b | along c | α volume | Volume over the static one (%) | Cp (J/(K mol of atoms)) |
| --- | --- | --- | --- | --- | --- | --- | --- |
| 30 | 1.124 | 1.67 | −0.45 | 2.05 | 3.13 | 1.035 | 0.946 |
| 40 | 1.019 | 2.17 | −0.69 | 3.68 | 4.99 | 1.039 | 1.665 |
| 50 | 0.957 | 2.71 | −0.90 | 5.15 | 6.88 | 1.045 | 2.441 |
| 75 | 0.878 | 4.25 | −1.23 | 7.98 | 11.42 | 1.068 | 4.418 |
| 100 | 0.829 | 5.82 | −1.32 | 9.93 | 15.33 | 1.101 | 6.285 |
| 125 | 0.792 | 7.28 | −1.26 | 11.30 | 18.60 | 1.144 | 7.992 |
| 150 | 0.761 | 8.60 | −1.12 | 12.31 | 21.34 | 1.194 | 9.548 |
| 200 | 0.713 | 10.75 | −0.73 | 13.70 | 25.62 | 1.312 | 12.248 |
| 250 | 0.678 | 12.28 | −0.30 | 14.61 | 28.70 | 1.448 | 14.458 |
| 300 | 0.651 | 13.36 | 0.11 | 15.25 | 30.97 | 1.598 | 16.252 |
| 350 | 0.631 | 14.12 | 0.49 | 15.71 | 32.67 | 1.757 | 17.704 |
| 400 | 0.616 | 14.68 | 0.83 | 16.05 | 33.96 | 1.924 | 18.881 |
| 450 | 0.605 | 15.09 | 1.11 | 16.30 | 34.97 | 2.096 | 19.840 |
| 500 | 0.596 | 15.41 | 1.36 | 16.50 | 35.76 | 2.273 | 20.625 |
| 600 | 0.583 | 15.86 | 1.73 | 16.76 | 36.91 | 2.637 | 21.813 |
| 700 | 0.574 | 16.15 | 2.00 | 16.93 | 37.68 | 3.010 | 22.652 |
| 800 | 0.568 | 16.36 | 2.20 | 17.04 | 38.21 | 3.390 | 23.267 |
| 900 | 0.564 | 16.50 | 2.34 | 17.11 | 38.60 | 3.774 | 23.732 |
| 1000 | 0.561 | 16.61 | 2.45 | 17.17 | 38.89 | 4.161 | 24.097 |

Under 30 K the mesh is too coarse for the few modes that count.

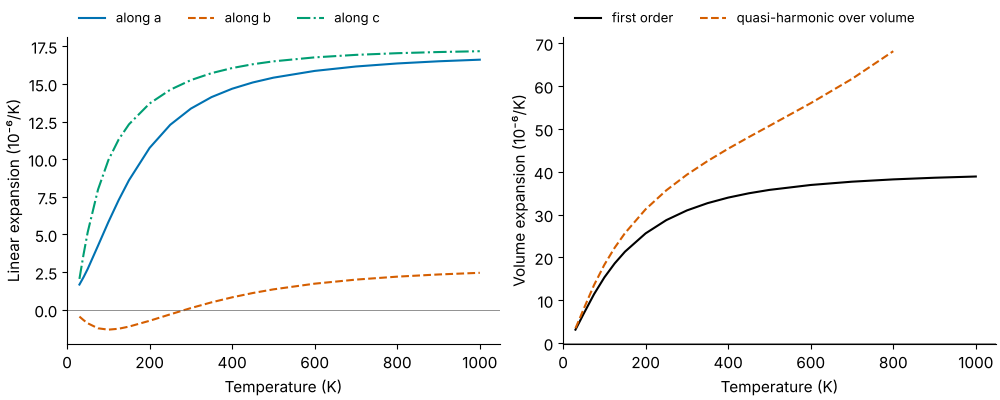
The coefficients of thermal expansion of S57, along the conventional cell's axes to first order (left) and of its volume (right). The quasi-harmonic curve ends where its least free energy leaves the volumes in the fit, or at 1,000 K.

#### The quasi-harmonic approximation over volume

At each of these volumes the cell's shape and the atoms were relaxed in the static potential, and the phonons were calculated again. Energies are in meV per atom, the static one being measured from the static minimum.

| Change (%) | Volume (Å³/atom) | Static energy | Static pressure (GPa) | Lowest mode (THz) | Mean (THz) | Phonons' free energy at 0 K | 300 K | 600 K | 900 K | In the fit |
| --- | --- | --- | --- | --- | --- | --- | --- | --- | --- | --- |
| −3.5 | 12.471 | 2.34 | 1.721 | 0.33 | 15.111 | 93.74 | 71.55 | 0.70 | −104.09 | yes |
| −2.0 | 12.665 | 0.74 | 0.935 | 0.32 | 15.020 | 93.17 | 70.70 | −0.69 | −106.06 | yes |
| −1.0 | 12.794 | 0.18 | 0.452 | 0.32 | 14.960 | 92.80 | 70.14 | −1.60 | −107.36 | yes |
| 0.0 | 12.923 | 0.00 | −0.001 | 0.32 | 14.901 | 92.44 | 69.58 | −2.52 | −108.68 | yes |
| 1.0 | 13.053 | 0.17 | −0.422 | 0.30 | 14.843 | 92.08 | 69.02 | −3.45 | −110.00 | yes |
| 2.0 | 13.182 | 0.67 | −0.814 | 0.31 | 14.785 | 91.72 | 68.45 | −4.40 | −111.38 | yes |
| 3.5 | 13.376 | 1.99 | −1.346 | 0.30 | 14.699 | 91.19 | 67.57 | −5.88 | −113.51 | yes |
| 5.0 | 13.570 | 3.90 | −1.815 | 0.29 | 14.613 | 90.65 | 66.62 | −7.53 | −115.91 | yes |
| 7.0 | 13.828 | −11.05 | 0.419 | 0.03i | 14.946 | 92.72 | 67.31 | −8.57 | −118.40 | no |
| 9.5 | 14.151 | −11.08 | −0.380 | 0.28 | 14.863 | 92.20 | 66.69 | −9.53 | −119.75 | no |

Modes that are imaginary or under 0.1 THz are left out of the sums, and take their entropy with them. So the fit uses the longest run of volumes round the static one in which a real lowest mode keeps a third of its frequency, the share that is left out changes by under 0.05%, the cell relaxed, and the results lie on smooth curves.

The static energy is fitted by a third-order Birch–Murnaghan curve, which gives the calculated pressures within 0.01 GPa, and the phonons' free energy by a parabola, which misses it at 300 K by at most 0.026 meV per atom. Their sum F is least at the equilibrium volume. There B = V·∂²F/∂V², α = (∂s/∂V)/B with s the entropy, and Cp = Cv + T·V·B·α².

| T (K) | Volume (Å³/atom) | B (GPa) | α volume (10⁻⁶/K) | The same to first order | Cp (J/(K mol of atoms)) |
| --- | --- | --- | --- | --- | --- |
| 0 | 13.0613 | 41.1 | 0.0 | 0.0 | 0.000 |
| 50 | 13.0632 | 41.0 | 8.0 | 6.9 | 2.476 |
| 75 | 13.0668 | 40.9 | 13.5 | 11.4 | 4.468 |
| 100 | 13.0720 | 40.6 | 18.3 | 15.3 | 6.342 |
| 125 | 13.0786 | 40.4 | 22.3 | 18.6 | 8.056 |
| 150 | 13.0866 | 40.1 | 25.7 | 21.3 | 9.617 |
| 200 | 13.1052 | 39.4 | 31.2 | 25.6 | 12.325 |
| 250 | 13.1272 | 38.7 | 35.7 | 28.7 | 14.544 |
| 300 | 13.1519 | 37.9 | 39.3 | 31.0 | 16.348 |
| 350 | 13.1788 | 37.1 | 42.5 | 32.7 | 17.813 |
| 400 | 13.2079 | 36.2 | 45.4 | 34.0 | 19.007 |
| 450 | 13.2387 | 35.4 | 48.1 | 35.0 | 19.985 |
| 500 | 13.2714 | 34.5 | 50.7 | 35.8 | 20.796 |
| 600 | 13.3425 | 32.6 | 56.0 | 36.9 | 22.052 |
| 700 | 13.4210 | 30.6 | 61.7 | 37.7 | 22.987 |
| 800 | 13.5084 | 28.6 | 68.1 | 38.2 | 23.737 |

By 900 K the least free energy has left the volumes in the fit, and no value is given.

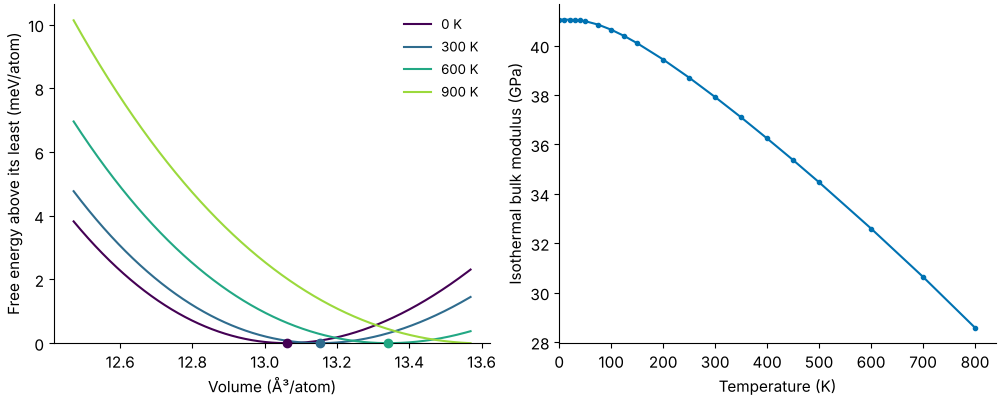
The fitted quasi-harmonic free energy of S57 against volume, each curve measured from its own lowest value, with a dot on each minimum that lies inside the range (left). The bulk modulus is the curvature at the minimum (right).

#### Error bars

The first-order calculation was repeated with a supercell of 1392 atoms, a mesh of 10×8×4 and strains of ±1.0%. Its lowest mode is 0.50 THz. At 300 K the two runs give the following.

| Run | α along a (10⁻⁶/K) | along b | along c | α volume | γ = αBV/Cv | Static B (GPa) | Cp (J/(K mol of atoms)) | Entropy (J/(K mol of atoms)) |
| --- | --- | --- | --- | --- | --- | --- | --- | --- |
| Main | 13.36 | 0.11 | 15.25 | 30.97 | 0.65 | 43.61 | 16.25 | 16.14 |
| Repeated | 13.79 | 0.05 | 15.38 | 31.13 | 0.65 | 43.54 | 16.25 | 16.13 |

The fit over volume was repeated without an outer volume.

| Fit | B (GPa) | α volume (10⁻⁶/K) |
| --- | --- | --- |
| All volumes | 37.92 | 39.32 |
| Without the smallest | 37.43 | 39.70 |
| Without the largest | 38.82 | 37.04 |

| Value | Source | Arithmetic | Change |
| --- | --- | --- | --- |
| Volume expansion, first order (10⁻⁶/K) | supercell, mesh and strain | 31.13 − 30.97 | 0.16 |
| Volume expansion, first order (10⁻⁶/K) | the two theories | 39.32 − 30.97 | 8.35 |
| Volume expansion, quasi-harmonic over volume (10⁻⁶/K) | the two theories | 30.97 − 39.32 | −8.35 |
| Volume expansion, quasi-harmonic over volume (10⁻⁶/K) | the fit's range | 37.04 − 39.32 | −2.28 |
| Grüneisen parameter, αBV/Cv | supercell, mesh and strain | 0.65 − 0.65 | 0.00 |
| Grüneisen parameter, αBV/Cv | the two theories | 8.35 × 0.0210, which is BV/Cv in 10⁶ K | 0.18 |
| Cp (J/(K mol of atoms)) | supercell, mesh and strain | 16.25 − 16.25 | 0.00 |
| Cp (J/(K mol of atoms)) | the expansion's bar | 2 × 8.35/36.64 × 0.11, which is Cp − Cv; 36.64 is the sum of the principal expansions without their signs | 0.05 |
| Vibrational entropy (J/(K mol of atoms)) | supercell, mesh and strain | 16.13 − 16.14 | −0.01 |
| Static bulk modulus (GPa) | supercell, mesh and strain | 43.54 − 43.61 | −0.07 |
| Bulk modulus, quasi-harmonic over volume (GPa) | the fit's range | 38.82 − 37.92 | 0.90 |

A value's bar is the root of the sum of the squares of its changes, and at least one in the last place that is printed.

### The polymorph's values

| At 300 K | Value | Error bar | The bar covers |
| --- | --- | --- | --- |
| Volume expansion, first order (10⁻⁶/K) | 31.0 | ±8.4 | supercell, mesh and strain; the two theories |
| Volume expansion, quasi-harmonic over volume (10⁻⁶/K) | 39.3 | ±8.7 | the two theories; the fit's range |
| Grüneisen parameter, αBV/Cv | 0.65 | ±0.18 | supercell, mesh and strain; the two theories |
| Cp (J/(K mol of atoms)) | 16.25 | ±0.05 | supercell, mesh and strain; the expansion's bar |
| Vibrational entropy (J/(K mol of atoms)) | 16.14 | ±0.01 | supercell, mesh and strain |
| Static bulk modulus (GPa) | 43.6 | ±0.1 | supercell, mesh and strain |
| Bulk modulus, quasi-harmonic over volume (GPa) | 37.9 | ±0.9 | the fit's range |
| Cp (J/(g K)) | 0.688 | ±0.002 | supercell, mesh and strain; the expansion's bar |
| Debye temperature of the hot limit, from the mean square frequency (K) | 1116 | not calculated | nothing |

The linear expansion of S57 at 300 K, to first order and in 10⁻⁶/K, is:

| Run | Along a | Along b | Along c | Least principal value | Middle | Greatest |
| --- | --- | --- | --- | --- | --- | --- |
| Main | 13.4 | 0.1 | 15.2 | −2.8 | 4.7 | 29.1 |
| Repeated with other settings | 13.8 | 0.1 | 15.4 | −2.8 | 5.6 | 28.4 |

As a test, six supercells were drawn from the harmonic phonons' own distribution of displacements, with zero-point motion. This is the rms force that the harmonic constants miss in them, as a share of the whole, at the first of 100, 300 and 600 K where it passes 40%. The test's supercell is smaller than the phonons', and has harmonic constants of its own. A large share need not shift an element's mean frequency much.

| T (K) | All atoms of S57 | B | O | S | V |
| --- | --- | --- | --- | --- | --- |
| 600 | 31% | 29% | 30% | 45% | 32% |

No bar covers anharmonicity beyond the quasi-harmonic level or the functional's error. For these phonons DFT's structure of S57 was relaxed afresh in the learned potential, which changed it by 5.4% in volume and up to 0.34 Å in an atom's place. The phonons are those of the result, which can differ from the search's structure too. For S in S57 45% of the rms force isn't harmonic at 600 K, so that element's motion is rough from there. No separate long-range electric term is added to the phonons, so the splitting of longitudinal from transverse optical modes is missing at Γ and rough near it. Values above room temperature assume that the phase survives.

The route over volume fits a parabola to the phonons' free energy and entropy. On the same volumes, other polynomials give:

| T (K) | Fit | Volume expansion (10⁻⁶/K) | Bulk modulus (GPa) |
| --- | --- | --- | --- |
| 600 | Parabola, as above | 56.0 | 32.6 |
| 600 | Cubic | 65.1 | 28.5 |
| 600 | Quartic | 66.8 | 27.5 |

So these quasi-harmonic values hang on the fit's order, which no bar covers. The higher orders also follow the noise more, so they don't replace the parabola's.

## Inelastic neutron scattering of polymorph S57

The phonons here are calculated in the learned interatomic potential that was used for the structure search.

A neutron that creates a phonon loses that phonon's energy, so the scattering at each momentum transfer Q maps the spectrum. For one mode of angular frequency ω and eigenvector e, the strength is |Σ b·exp(−Q·U·Q/2)·(Q·e)/√m|²·(n + 1)·ħ/(2ω). Σ runs over the primitive cell's N atoms, b is the natural element's coherent scattering length in pymatgen's table, U the atom's mean square displacement, m its mass and n the mode's occupation. The dynamical matrix is taken at Q with the atoms' positions in its phases, so e already holds the phase factor through which the atoms interfere. S(Q, E) is the sum of the strengths in an energy bin, averaged over the directions of Q, and divided by N and by the bin's width. Modes under 0.1 THz are left out.

### Polymorph S57

The phonons are the learned potential's, from a supercell of 2952 atoms. In each of 40 shells of Q, 0.25 1/Å thick, 100 vectors were drawn at random. The table gives S(Q, E) in thousandths of fm² per meV and atom, averaged over ranges of Q in 1/Å. Empty rows are skipped. Below the optical modes the scattering comes from few of the vectors, and is the least sure. Warming fills the low modes, but its thermal factor also weakens every one-phonon line, so the warm spectrum can lie under the cold one at high energies.

| Energy (meV) | 20 K, Q 0 to 2 | 20 K, Q 2 to 4 | 20 K, Q 4 to 6 | 20 K, Q 6 to 8 | 20 K, Q 8 to 10 | 300 K, Q 2 to 10 |
| --- | --- | --- | --- | --- | --- | --- |
| 0.0 to 2.6 | 0.2 | 2.4 | 7.1 | 5.7 | 37.9 | 97.0 |
| 2.6 to 5.2 | 0.6 | 5.7 | 16.3 | 29.2 | 64.2 | 119.9 |
| 5.2 to 7.8 | 1.5 | 11.2 | 23.5 | 49.0 | 90.4 | 124.1 |
| 7.8 to 10.5 | 1.3 | 10.0 | 30.1 | 50.0 | 82.2 | 93.2 |
| 10.5 to 13.1 | 1.6 | 14.6 | 41.3 | 65.7 | 105.7 | 99.9 |
| 13.1 to 15.7 | 1.2 | 10.7 | 35.5 | 53.5 | 77.4 | 69.9 |
| 15.7 to 18.3 | 1.5 | 12.8 | 39.0 | 54.8 | 86.3 | 70.3 |
| 18.3 to 20.9 | 1.8 | 12.9 | 36.9 | 61.7 | 98.8 | 69.2 |
| 20.9 to 23.5 | 1.5 | 10.7 | 29.3 | 49.9 | 78.0 | 49.7 |
| 23.5 to 26.1 | 1.6 | 10.1 | 28.1 | 45.7 | 68.3 | 42.5 |
| 26.1 to 28.8 | 1.4 | 8.3 | 22.8 | 36.9 | 60.1 | 34.2 |
| 28.8 to 31.4 | 1.5 | 9.9 | 28.3 | 46.8 | 69.8 | 39.7 |
| 31.4 to 34.0 | 1.4 | 10.7 | 28.5 | 46.6 | 73.1 | 38.7 |
| 34.0 to 36.6 | 0.6 | 4.4 | 11.5 | 20.5 | 28.8 | 15.5 |
| 36.6 to 39.2 | 1.4 | 7.7 | 19.1 | 34.3 | 52.0 | 25.2 |
| 39.2 to 41.8 | 1.5 | 7.0 | 19.7 | 34.4 | 51.5 | 24.3 |
| 41.8 to 44.4 | 0.5 | 2.2 | 6.7 | 11.2 | 20.0 | 8.7 |
| 44.4 to 47.1 | 0.7 | 4.0 | 10.9 | 18.6 | 29.1 | 13.6 |
| 47.1 to 49.7 | 1.1 | 5.2 | 14.6 | 26.3 | 36.9 | 18.0 |
| 49.7 to 52.3 | 1.0 | 5.3 | 14.4 | 26.0 | 34.8 | 17.2 |
| 52.3 to 54.9 | 0.5 | 4.1 | 12.3 | 18.8 | 33.6 | 15.3 |
| 54.9 to 57.5 | 0.3 | 1.4 | 3.7 | 7.1 | 10.9 | 4.8 |
| 57.5 to 60.1 | 0.4 | 2.0 | 6.7 | 10.9 | 17.0 | 7.6 |
| 60.1 to 62.7 | 0.3 | 1.4 | 4.8 | 7.6 | 12.4 | 5.4 |
| 62.7 to 65.4 | 0.8 | 4.5 | 13.2 | 23.1 | 34.6 | 15.3 |
| 65.4 to 68.0 | 0.8 | 4.8 | 14.0 | 23.4 | 35.8 | 15.3 |
| 68.0 to 70.6 | 0.6 | 3.4 | 9.9 | 17.0 | 24.9 | 10.5 |
| 70.6 to 73.2 | 0.4 | 2.6 | 7.4 | 12.4 | 19.8 | 8.7 |
| 73.2 to 75.8 | 0.0 | 0.7 | 2.1 | 3.0 | 5.7 | 2.3 |
| 75.8 to 78.4 | 0.3 | 3.2 | 10.6 | 15.5 | 27.1 | 11.4 |
| 78.4 to 81.0 | 0.2 | 2.0 | 7.3 | 10.4 | 18.3 | 7.6 |
| 81.0 to 83.7 | 0.4 | 2.1 | 9.8 | 14.4 | 22.6 | 9.8 |
| 83.7 to 86.3 | 0.3 | 1.8 | 7.8 | 11.9 | 19.6 | 8.2 |
| 86.3 to 88.9 | 0.3 | 3.5 | 11.5 | 17.5 | 27.6 | 12.1 |
| 88.9 to 91.5 | 0.4 | 4.3 | 14.0 | 23.3 | 37.0 | 15.7 |
| 91.5 to 94.1 | 0.3 | 2.2 | 9.1 | 13.7 | 24.1 | 9.7 |
| 96.7 to 99.3 | 0.3 | 1.7 | 4.1 | 7.8 | 11.5 | 4.3 |
| 99.3 to 101.9 | 0.3 | 1.8 | 5.0 | 9.2 | 11.3 | 4.7 |
| 104.6 to 107.2 | 0.4 | 1.3 | 5.8 | 8.9 | 13.1 | 5.8 |
| 107.2 to 109.8 | 0.5 | 1.5 | 5.5 | 9.5 | 16.7 | 6.6 |
| 112.4 to 115.0 | 0.1 | 0.7 | 1.5 | 3.0 | 3.7 | 1.8 |
| 115.0 to 117.6 | 0.2 | 1.2 | 2.9 | 6.6 | 8.0 | 3.7 |
| 117.6 to 120.2 | 0.4 | 1.6 | 3.3 | 8.0 | 9.1 | 4.4 |
| 120.2 to 122.9 | 0.1 | 0.5 | 1.4 | 2.8 | 3.4 | 1.6 |
| 122.9 to 125.5 | 0.1 | 0.6 | 0.5 | 2.3 | 2.7 | 1.3 |
| 125.5 to 128.1 | 0.3 | 2.5 | 4.3 | 10.0 | 12.8 | 6.2 |
| 128.1 to 130.7 | 0.1 | 1.0 | 1.2 | 3.4 | 4.4 | 2.1 |
| 130.7 to 133.3 | 0.1 | 1.1 | 1.2 | 4.2 | 5.1 | 2.4 |
| 133.3 to 135.9 | 0.0 | 0.2 | 0.3 | 0.9 | 1.0 | 0.5 |
| 135.9 to 138.5 | 0.0 | 0.0 | 0.1 | 0.0 | 0.1 | 0.1 |
| 138.5 to 141.2 | 0.6 | 4.6 | 6.7 | 18.4 | 20.6 | 10.0 |
| 146.4 to 149.0 | 0.3 | 2.5 | 3.6 | 8.4 | 11.9 | 5.5 |
| 149.0 to 151.6 | 0.2 | 1.9 | 2.2 | 7.6 | 9.0 | 4.3 |
| 151.6 to 154.2 | 0.0 | 0.3 | 0.5 | 1.2 | 2.2 | 0.9 |
| 164.7 to 167.3 | 0.2 | 1.7 | 2.5 | 5.9 | 7.5 | 3.6 |
| 167.3 to 169.9 | 0.2 | 2.1 | 2.5 | 6.0 | 9.2 | 4.0 |
| 169.9 to 172.5 | 0.0 | 0.8 | 1.0 | 2.5 | 3.7 | 1.6 |

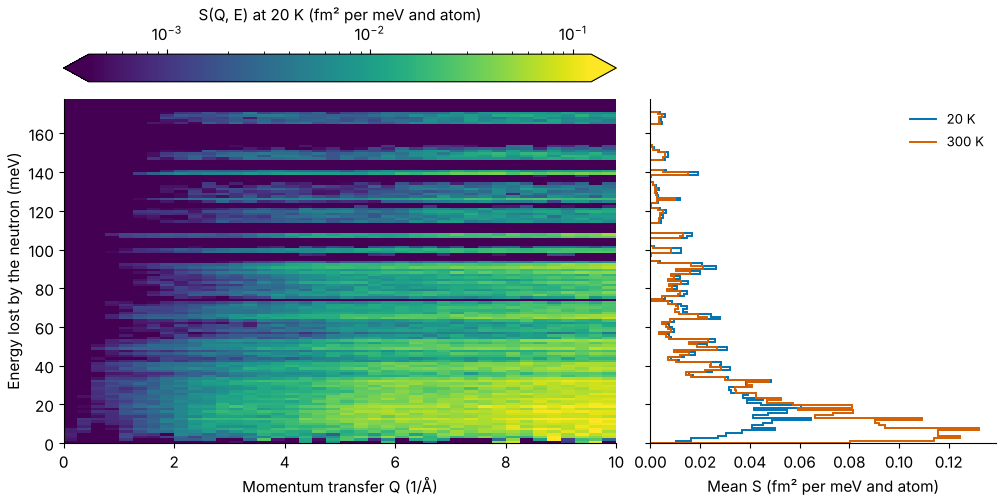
The coherent one-phonon scattering by a powder of S57 at 20 K (left, on a logarithmic scale), and its mean over Q from 2 to 10 1/Å at two temperatures (right). The speckle comes from sampling 100 vectors in each shell of Q.

These are the peaks of the mean spectrum at 20 K. A peak is a bin, 1.31 meV wide, that stands over three combined standard errors above the dip between it and any higher one. The search starts after the first bin that lies wholly above 0.1 THz, and at most the ten highest are listed.

| Energy (meV) | THz | S (fm² per meV and atom) | Standard error of S over ten batches of directions |
| --- | --- | --- | --- |
| 12.4 | 3.00 | 0.0647 | ±0.0016 |
| 16.3 | 3.95 | 0.0549 | ±0.0014 |
| 19.0 | 4.58 | 0.0607 | ±0.0010 |
| 22.9 | 5.53 | 0.0452 | ±0.0017 |
| 32.0 | 7.74 | 0.0483 | ±0.0008 |
| 38.6 | 9.32 | 0.0319 | ±0.0009 |
| 49.0 | 11.85 | 0.0308 | ±0.0009 |
| 52.9 | 12.80 | 0.0260 | ±0.0007 |
| 64.7 | 15.64 | 0.0281 | ±0.0006 |
| 90.8 | 21.96 | 0.0265 | ±0.0006 |

### Limits

As a test, six supercells were drawn from the harmonic phonons' own distribution of displacements, with zero-point motion. This is the rms force that the harmonic constants miss in them, as a share of the whole, at the first of 100, 300 and 600 K where it passes 40%. The test's supercell is smaller than the phonons', and has harmonic constants of its own. A large share need not shift an element's mean frequency much.

| T (K) | All atoms of S57 | B | O | S | V |
| --- | --- | --- | --- | --- | --- |
| 600 | 31% | 29% | 30% | 45% | 32% |

The bars cover the sampling alone. Incoherent scattering, absorption, scattering by several phonons and the modes' widths are left out, as is which Q and E an instrument can reach. For these phonons DFT's structure of S57 was relaxed afresh in the learned potential, which changed it by 5.4% in volume and up to 0.34 Å in an atom's place. The phonons are those of the result, which can differ from the search's structure too. For S in S57 45% of the rms force isn't harmonic at 600 K, so that element's motion is rough from there. No separate long-range electric term is added to the phonons, so the splitting of longitudinal from transverse optical modes is missing at Γ and rough near it. Neutrons are strongly absorbed by natural B, and that absorption is left out.

## Powder patterns and thermal motion of polymorph S57

DFT here is VASP in r²SCAN+rVV10.

The phonons here are calculated in the learned interatomic potential that was used for the structure search.

A powder pattern is how a laboratory would recognise the phase. The lines' places follow from the cell by Bragg's law, λ = 2d sin θ, and their strengths from the structure factor F = Σ f·exp(−2π² g·U·g)·exp(2πi g·r), summed over the atoms. Here g is the reciprocal vector of length 1/d, r an atom's place, U its tensor of mean square displacements, and f its scattering strength. For X-rays f starts at the atomic number and falls with sin θ/λ, and for neutrons it's a fixed length, which doesn't grow with the atomic number. Both come from standard tables for neutral, natural atoms. The wavelength is set to λ = 1.5406 Å (copper Kα₁) throughout.

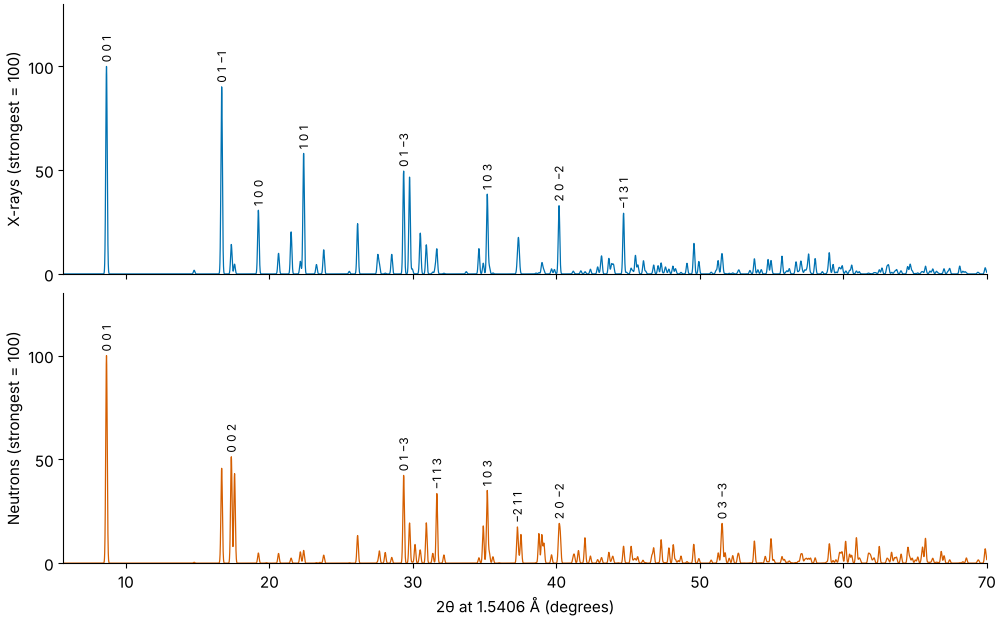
The calculated powder pattern of S57, for X-rays (top) and neutrons (bottom). Lines are given a full width of 0.12°, and some strong peaks are labelled, in the conventional cell of S57, by the reflection that adds the most at their top.

### Polymorph S57

DFT's static cell, in P-1, has a = 4.837, b = 6.245 and c = 10.290 Å, with α = 90.6°, β = 99.3° and γ = 106.1°. The thermal strain comes from the learned potential's phonons in twelve strained cells. To first order it is the elastic compliance times Σ E·γ/V, where E is a mode's energy with its zero-point part, γ its Grüneisen tensor and V the volume. At 300 K that gives 0.66%, 0.24% and 0.60% along a, b and c. The cell then has a = 4.870, b = 6.261 and c = 10.353 Å, with α = 90.8°, β = 98.7° and γ = 106.3°, which is 1.6% larger in volume. The fractional coordinates are left as DFT's.

#### Thermal motion

An atom of mass m has U = Σ E·e·e*/(m·ω²), averaged over the mesh's wave vectors and summed over the branches, where E is a mode's energy with its zero-point part and e the atom's part of its eigenvector. These come from the learned potential's harmonic phonons, on a mesh of 12×10×6. A finite mesh misses a little of the longest waves' motion. At 300 K the distinct sites have the following, in Å², with B = 8π²U for the mean.

| Element and Wyckoff letter | x | y | z | Least U | Middle | Greatest | Mean U | B |
| --- | --- | --- | --- | --- | --- | --- | --- | --- |
| B i | 0.8576 | 0.3065 | 0.3192 | 0.0042 | 0.0066 | 0.0092 | 0.0067 | 0.53 |
| B i | 0.6922 | 0.8127 | 0.7439 | 0.0044 | 0.0060 | 0.0082 | 0.0062 | 0.49 |
| O i | 0.8200 | 0.0307 | 0.7137 | 0.0040 | 0.0070 | 0.0163 | 0.0091 | 0.72 |
| O i | 0.1301 | 0.8509 | 0.5785 | 0.0048 | 0.0076 | 0.0110 | 0.0078 | 0.62 |
| O i | 0.9351 | 0.5400 | 0.3670 | 0.0037 | 0.0066 | 0.0158 | 0.0087 | 0.68 |
| O i | 0.5838 | 0.2482 | 0.2321 | 0.0054 | 0.0112 | 0.0124 | 0.0097 | 0.76 |
| O i | 0.1325 | 0.3292 | 0.2527 | 0.0039 | 0.0068 | 0.0115 | 0.0074 | 0.58 |
| O i | 0.4559 | 0.2742 | 0.5879 | 0.0067 | 0.0118 | 0.0193 | 0.0126 | 1.00 |
| S i | 0.5128 | 0.7430 | 0.1046 | 0.0091 | 0.0229 | 0.0279 | 0.0200 | 1.58 |
| S i | 0.0846 | 0.6790 | 0.0437 | 0.0116 | 0.0144 | 0.0245 | 0.0168 | 1.33 |
| V i | 0.2496 | 0.6756 | 0.2886 | 0.0042 | 0.0054 | 0.0114 | 0.0070 | 0.55 |
| V i | 0.0677 | 0.1535 | 0.5894 | 0.0040 | 0.0063 | 0.0074 | 0.0059 | 0.47 |

| T (K) | Mean U of B | Mean U of O | Mean U of S | Mean U of V |
| --- | --- | --- | --- | --- |
| 0 | 0.0028 | 0.0032 | 0.0036 | 0.0016 |
| 100 | 0.0036 | 0.0044 | 0.0070 | 0.0027 |
| 200 | 0.0049 | 0.0067 | 0.0126 | 0.0045 |
| 300 | 0.0065 | 0.0092 | 0.0184 | 0.0065 |
| 400 | 0.0081 | 0.0119 | 0.0243 | 0.0085 |
| 600 | 0.0115 | 0.0173 | 0.0362 | 0.0125 |
| 900 | 0.0168 | 0.0256 | 0.0541 | 0.0187 |

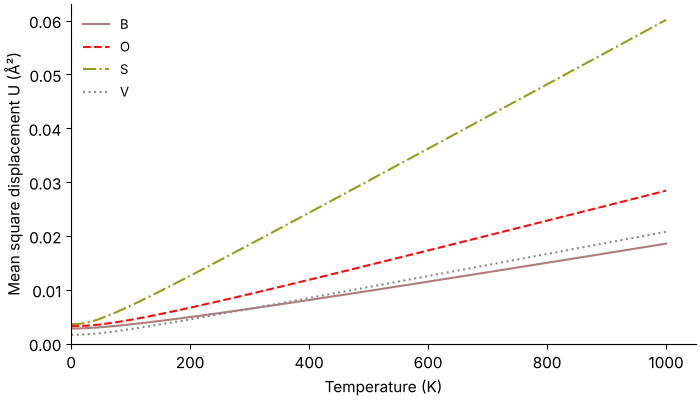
The harmonic mean square displacement along one direction in S57, averaged over directions and over each element's atoms. What remains at 0 K is zero-point motion.

#### The strongest X-ray line, worked through

For 0 0 1, d = 10.2150 Å, so 2θ = 8.65° and sin θ/λ = 0.0489 per Å. Each element's sum is over its atoms in the calculated cell of 24, and holds their phases and thermal factors.

| Element | f (electrons) | Sum, real part | Imaginary part |
| --- | --- | --- | --- |
| B | 4.74 | −0.918 | 0.000 |
| O | 7.81 | −5.055 | 0.000 |
| S | 15.51 | 3.498 | 0.000 |
| V | 22.24 | −2.171 | 0.000 |

Adding f times each sum gives |F| = 37.8 electrons. The line's strength is |F|² times the number of equivalent reflections, 2, times the Lorentz and polarisation factor (1 + cos²2θ)/(sin²θ·cos θ) = 348.7. Neutrons have the same form without the factor 1 + cos²2θ.

#### Lines

From 2θ = 3.1° to 70°, 188 distinct reflections reach 1% of the strongest for X-rays or for neutrons. These are the 150 strongest. Reflections that overlap are listed apart.

| h k l | d (Å) | 2θ (°) | Equivalents | X-ray F (electrons) | X-ray strength (strongest = 100) | Neutron F (fm) | Neutron strength (strongest = 100) |
| --- | --- | --- | --- | --- | --- | --- | --- |
| 0 0 1 | 10.2150 | 8.65 | 2 | 37.8 | 100.0 | 23.4 | 100.0 |
| 0 1 0 | 5.9973 | 14.76 | 2 | 8.7 | 1.8 | 2.5 | 0.4 |
| 0 1 −1 | 5.3119 | 16.68 | 2 | 69.9 | 90.2 | 30.3 | 45.7 |
| 0 0 2 | 5.1075 | 17.35 | 2 | 28.9 | 14.2 | 33.4 | 51.3 |
| 0 1 1 | 5.0423 | 17.57 | 2 | 16.9 | 4.7 | 31.0 | 43.1 |
| 1 0 0 | 4.6108 | 19.23 | 2 | 47.2 | 30.7 | 11.4 | 4.9 |
| 1 −1 0 | 4.2998 | 20.64 | 2 | 28.9 | 9.9 | 11.9 | 4.7 |
| −1 1 1 | 4.1266 | 21.52 | 2 | 43.1 | 20.3 | 8.9 | 2.4 |
| 0 1 −2 | 4.0082 | 22.16 | 2 | 24.4 | 6.1 | 13.8 | 5.4 |
| 1 0 1 | 3.9679 | 22.39 | 2 | 76.1 | 58.1 | 14.8 | 6.1 |
| 1 −1 1 | 3.8175 | 23.28 | 2 | 22.1 | 4.5 | 3.1 | 0.2 |
| 1 0 −2 | 3.7375 | 23.79 | 2 | 36.3 | 11.6 | 12.5 | 3.9 |
| 0 0 3 | 3.4050 | 26.15 | 2 | 57.8 | 24.2 | 25.3 | 13.3 |
| 1 1 0 | 3.2343 | 27.56 | 2 | 37.1 | 8.9 | 5.8 | 0.6 |
| 1 1 −1 | 3.2218 | 27.67 | 2 | 26.4 | 4.5 | 17.7 | 5.8 |
| 1 0 2 | 3.1757 | 28.08 | 2 | 7.9 | 0.4 | 16.8 | 5.1 |
| 1 −1 2 | 3.1263 | 28.53 | 2 | 39.5 | 9.4 | 12.5 | 2.7 |
| 0 1 −3 | 3.0398 | 29.36 | 2 | 93.5 | 49.6 | 50.4 | 42.3 |
| 0 2 0 | 2.9986 | 29.77 | 2 | 92.1 | 46.7 | 34.5 | 19.3 |
| 1 0 −3 | 2.9799 | 29.96 | 2 | 21.0 | 2.4 | 5.4 | 0.5 |
| 1 1 1 | 2.9615 | 30.15 | 2 | 3.5 | 0.1 | 23.8 | 9.0 |
| 1 −2 0 | 2.9268 | 30.52 | 2 | 60.8 | 19.3 | 18.9 | 5.5 |
| 0 1 3 | 2.8881 | 30.94 | 2 | 52.6 | 14.0 | 35.9 | 19.4 |
| −1 2 1 | 2.8476 | 31.39 | 2 | 13.5 | 0.9 | 17.9 | 4.7 |
| 0 2 1 | 2.8320 | 31.57 | 2 | 25.8 | 3.2 | 2.3 | 0.1 |
| −1 1 3 | 2.8228 | 31.67 | 2 | 49.3 | 11.7 | 48.2 | 33.5 |
| 1 −2 1 | 2.7807 | 32.16 | 2 | 8.5 | 0.3 | 16.7 | 3.9 |
| −1 2 2 | 2.5900 | 34.60 | 2 | 55.3 | 12.2 | 14.5 | 2.6 |
| 1 1 2 | 2.5683 | 34.91 | 2 | 36.4 | 5.2 | 38.6 | 17.9 |
| 0 0 4 | 2.5538 | 35.11 | 2 | 0.3 | 0.0 | 12.6 | 1.9 |
| 1 0 3 | 2.5485 | 35.19 | 2 | 100.0 | 38.4 | 53.7 | 34.3 |
| 1 −1 3 | 2.5385 | 35.33 | 2 | 28.1 | 3.0 | 19.1 | 4.3 |
| 0 2 2 | 2.5212 | 35.58 | 2 | 11.5 | 0.5 | 16.2 | 3.1 |
| −2 1 1 | 2.4099 | 37.28 | 2 | 35.4 | 4.2 | 39.5 | 16.7 |
| 1 0 −4 | 2.4056 | 37.35 | 2 | 62.4 | 13.1 | 12.6 | 1.7 |
| 0 1 −4 | 2.4018 | 37.41 | 2 | 41.3 | 5.7 | 12.3 | 1.6 |
| 2 −1 0 | 2.3942 | 37.54 | 2 | 3.9 | 0.1 | 36.0 | 13.7 |
| 0 2 −3 | 2.3200 | 38.78 | 2 | 14.3 | 0.6 | 37.9 | 14.3 |
| −1 1 4 | 2.3086 | 38.98 | 2 | 36.6 | 4.1 | 36.0 | 12.8 |
| 2 0 0 | 2.3054 | 39.04 | 2 | 26.3 | 2.1 | 12.1 | 1.4 |
| 0 1 4 | 2.3007 | 39.12 | 2 | 18.0 | 1.0 | 16.5 | 2.7 |
| −2 1 2 | 2.2996 | 39.14 | 2 | 15.6 | 0.7 | 26.2 | 6.7 |
| −1 2 3 | 2.2705 | 39.67 | 2 | 28.9 | 2.5 | 20.5 | 4.0 |
| 2 −1 1 | 2.2595 | 39.87 | 2 | 27.1 | 2.1 | 0.6 | 0.0 |
| 1 2 −1 | 2.2442 | 40.15 | 2 | 20.9 | 1.3 | 18.8 | 3.3 |
| 2 0 −2 | 2.2421 | 40.19 | 2 | 105.6 | 31.9 | 38.1 | 13.5 |
| 1 2 0 | 2.2374 | 40.28 | 2 | 9.6 | 0.3 | 36.0 | 12.1 |
| 1 1 3 | 2.1908 | 41.17 | 2 | 21.8 | 1.3 | 16.1 | 2.3 |
| 0 2 3 | 2.1867 | 41.25 | 2 | 8.5 | 0.2 | 19.9 | 3.5 |
| 1 −2 3 | 2.1719 | 41.55 | 2 | 4.7 | 0.1 | 25.0 | 5.5 |
| 2 −2 0 | 2.1499 | 41.99 | 2 | 7.7 | 0.2 | 34.0 | 10.0 |
| 1 2 −2 | 2.1490 | 42.01 | 2 | 18.3 | 0.9 | 16.6 | 2.4 |
| 1 2 1 | 2.1314 | 42.37 | 2 | 29.9 | 2.3 | 20.1 | 3.4 |
| −2 1 3 | 2.1073 | 42.88 | 2 | 37.0 | 3.4 | 14.3 | 1.7 |
| 1 −1 4 | 2.0979 | 43.08 | 2 | 27.2 | 1.8 | 7.7 | 0.5 |
| 1 0 4 | 2.0945 | 43.16 | 2 | 57.3 | 8.0 | 17.4 | 2.5 |
| 2 0 −3 | 2.0715 | 43.66 | 2 | 56.2 | 7.5 | 25.4 | 5.2 |
| −2 2 2 | 2.0633 | 43.84 | 2 | 42.1 | 4.2 | 10.7 | 0.9 |
| 2 −2 1 | 2.0592 | 43.93 | 2 | 30.9 | 2.2 | 19.4 | 3.0 |
| 2 −1 2 | 2.0565 | 44.00 | 2 | 37.3 | 3.3 | 6.0 | 0.3 |
| −1 3 1 | 2.0264 | 44.68 | 2 | 113.9 | 29.3 | 32.4 | 8.1 |
| 0 2 −4 | 2.0041 | 45.21 | 2 | 34.9 | 2.7 | 32.5 | 8.0 |
| 1 0 −5 | 1.9914 | 45.51 | 2 | 64.2 | 8.9 | 14.3 | 1.5 |
| 1 2 −3 | 1.9855 | 45.66 | 2 | 23.3 | 1.2 | 16.7 | 2.1 |
| 0 3 −1 | 1.9843 | 45.68 | 2 | 37.5 | 3.0 | 11.7 | 1.0 |
| −1 2 4 | 1.9685 | 46.07 | 2 | 54.2 | 6.2 | 4.1 | 0.1 |
| 2 1 −2 | 1.9450 | 46.66 | 2 | 8.4 | 0.1 | 22.4 | 3.6 |
| 0 3 1 | 1.9402 | 46.78 | 2 | 45.9 | 4.3 | 31.7 | 7.2 |
| −1 1 5 | 1.9283 | 47.09 | 2 | 44.6 | 4.0 | 5.8 | 0.2 |
| −1 3 2 | 1.9202 | 47.30 | 2 | 51.7 | 5.3 | 40.1 | 11.3 |
| 2 −2 2 | 1.9088 | 47.60 | 2 | 40.9 | 3.3 | 6.0 | 0.3 |
| 0 1 5 | 1.8996 | 47.84 | 2 | 30.4 | 1.8 | 31.9 | 7.0 |
| 0 2 4 | 1.8895 | 48.12 | 2 | 44.4 | 3.8 | 3.3 | 0.1 |
| −2 1 4 | 1.8884 | 48.15 | 2 | 2.6 | 0.0 | 36.0 | 8.8 |
| 1 −2 4 | 1.8828 | 48.30 | 2 | 35.7 | 2.4 | 16.1 | 1.8 |
| 2 0 −4 | 1.8688 | 48.69 | 2 | 20.0 | 0.7 | 22.6 | 3.4 |
| 1 1 −5 | 1.8538 | 49.11 | 2 | 53.1 | 5.1 | 10.5 | 0.7 |
| 2 −1 3 | 1.8374 | 49.57 | 2 | 56.0 | 5.6 | 34.8 | 7.9 |
| 2 1 −3 | 1.8364 | 49.60 | 2 | 73.6 | 9.6 | 14.5 | 1.4 |
| 0 3 2 | 1.8250 | 49.93 | 2 | 58.5 | 6.0 | 18.6 | 2.2 |
| −2 3 1 | 1.7804 | 51.27 | 2 | 60.9 | 6.1 | 20.5 | 2.6 |
| 2 0 3 | 1.7796 | 51.30 | 2 | 13.7 | 0.3 | 20.1 | 2.5 |
| −1 3 3 | 1.7731 | 51.50 | 2 | 39.8 | 2.6 | 34.4 | 7.2 |
| 1 2 3 | 1.7723 | 51.52 | 2 | 37.1 | 2.2 | 23.7 | 3.4 |
| 0 3 −3 | 1.7706 | 51.58 | 2 | 57.3 | 5.3 | 47.0 | 13.4 |
| 1 0 5 | 1.7648 | 51.76 | 2 | 11.1 | 0.2 | 28.8 | 5.0 |
| 1 −3 3 | 1.7557 | 52.05 | 2 | 14.4 | 0.3 | 19.8 | 2.4 |
| 2 1 2 | 1.7481 | 52.29 | 2 | 17.9 | 0.5 | 24.7 | 3.6 |
| 2 −3 1 | 1.7371 | 52.65 | 2 | 3.3 | 0.0 | 23.2 | 3.1 |
| 2 −2 3 | 1.7348 | 52.72 | 2 | 34.1 | 1.8 | 23.3 | 3.2 |
| 0 0 6 | 1.7025 | 53.80 | 2 | 70.3 | 7.3 | 43.3 | 10.6 |
| 2 1 −4 | 1.6955 | 54.04 | 2 | 36.9 | 2.0 | 2.5 | 0.0 |
| 1 0 −6 | 1.6887 | 54.28 | 2 | 37.9 | 2.1 | 5.7 | 0.2 |
| 0 3 3 | 1.6808 | 54.56 | 2 | 2.5 | 0.0 | 23.5 | 3.1 |
| 1 3 −1 | 1.6751 | 54.75 | 2 | 70.1 | 7.0 | 11.2 | 0.7 |
| 2 0 −5 | 1.6694 | 54.96 | 2 | 66.1 | 6.2 | 45.9 | 11.6 |
| 2 −3 2 | 1.6483 | 55.72 | 2 | 79.1 | 8.5 | 24.1 | 3.1 |
| 2 2 −1 | 1.6345 | 56.23 | 2 | 43.6 | 2.5 | 14.1 | 1.1 |
| 0 3 −4 | 1.6218 | 56.72 | 2 | 58.4 | 4.5 | 1.0 | 0.0 |
| −1 3 4 | 1.6135 | 57.03 | 2 | 61.2 | 4.9 | 26.4 | 3.6 |
| 2 2 −2 | 1.6109 | 57.13 | 2 | 33.0 | 1.4 | 23.9 | 2.9 |
| 1 1 −6 | 1.6063 | 57.31 | 2 | 37.7 | 1.8 | 17.9 | 1.6 |
| 3 −1 0 | 1.6036 | 57.42 | 2 | 29.6 | 1.1 | 19.2 | 1.9 |
| −3 1 2 | 1.6018 | 57.49 | 2 | 37.2 | 1.8 | 12.1 | 0.7 |
| 2 1 3 | 1.5994 | 57.58 | 2 | 85.3 | 9.2 | 20.2 | 2.1 |
| 1 −3 4 | 1.5960 | 57.71 | 2 | 19.4 | 0.5 | 21.7 | 2.4 |
| 2 0 4 | 1.5879 | 58.04 | 2 | 73.5 | 6.7 | 21.4 | 2.3 |
| 1 −4 0 | 1.5639 | 59.02 | 2 | 89.9 | 9.7 | 37.5 | 6.9 |
| 2 −2 4 | 1.5632 | 59.05 | 2 | 13.7 | 0.2 | 20.3 | 2.0 |
| 3 0 −1 | 1.5575 | 59.28 | 2 | 62.1 | 4.6 | 16.0 | 1.2 |
| 1 −4 1 | 1.5475 | 59.70 | 2 | 33.1 | 1.3 | 23.9 | 2.8 |
| 2 1 −5 | 1.5460 | 59.77 | 2 | 36.0 | 1.5 | 25.7 | 3.2 |
| −1 4 1 | 1.5442 | 59.84 | 2 | 11.8 | 0.2 | 21.4 | 2.2 |
| 3 0 −2 | 1.5424 | 59.92 | 2 | 57.6 | 3.9 | 30.9 | 4.6 |
| 1 3 2 | 1.5370 | 60.16 | 2 | 8.7 | 0.1 | 28.5 | 3.9 |
| 3 0 0 | 1.5369 | 60.16 | 2 | 27.6 | 0.9 | 35.9 | 6.1 |
| 0 3 4 | 1.5305 | 60.44 | 2 | 38.6 | 1.7 | 30.1 | 4.3 |
| 1 −1 6 | 1.5272 | 60.58 | 2 | 61.3 | 4.2 | 28.1 | 3.7 |
| 0 2 −6 | 1.5199 | 60.90 | 2 | 30.9 | 1.1 | 45.2 | 9.6 |
| 1 0 6 | 1.5190 | 60.94 | 2 | 19.7 | 0.4 | 27.3 | 3.5 |
| −2 3 4 | 1.5155 | 61.10 | 2 | 31.4 | 1.1 | 20.8 | 2.0 |
| −1 2 6 | 1.5012 | 61.74 | 2 | 19.4 | 0.4 | 28.8 | 3.8 |
| 0 4 0 | 1.4993 | 61.83 | 2 | 3.0 | 0.0 | 25.3 | 2.9 |
| −3 2 3 | 1.4975 | 61.91 | 2 | 5.2 | 0.0 | 24.9 | 2.8 |
| −1 4 2 | 1.4924 | 62.15 | 2 | 22.1 | 0.5 | 22.8 | 2.4 |
| 3 0 1 | 1.4848 | 62.50 | 2 | 43.9 | 2.0 | 42.3 | 8.0 |
| 2 2 2 | 1.4808 | 62.69 | 2 | 52.3 | 2.9 | 1.9 | 0.0 |
| 0 3 −5 | 1.4734 | 63.04 | 2 | 56.2 | 3.3 | 22.0 | 2.1 |
| 1 3 −4 | 1.4713 | 63.14 | 2 | 48.2 | 2.4 | 18.3 | 1.5 |
| 3 −1 2 | 1.4670 | 63.35 | 2 | 6.3 | 0.0 | 23.9 | 2.5 |
| 2 2 −4 | 1.4664 | 63.37 | 2 | 27.0 | 0.7 | 25.6 | 2.9 |
| 0 4 −2 | 1.4624 | 63.57 | 2 | 23.4 | 0.6 | 21.2 | 2.0 |
| −1 3 5 | 1.4597 | 63.70 | 2 | 11.6 | 0.1 | 21.6 | 2.0 |
| 0 0 7 | 1.4593 | 63.72 | 2 | 42.2 | 1.8 | 12.5 | 0.7 |
| 2 1 4 | 1.4529 | 64.03 | 2 | 28.7 | 0.8 | 27.9 | 3.4 |
| 0 2 6 | 1.4440 | 64.48 | 2 | 44.4 | 1.9 | 16.7 | 1.2 |
| 1 2 −6 | 1.4433 | 64.51 | 2 | 7.3 | 0.1 | 32.4 | 4.5 |
| −3 3 1 | 1.4411 | 64.62 | 2 | 12.6 | 0.2 | 22.4 | 2.2 |
| 3 −2 2 | 1.4405 | 64.65 | 2 | 64.1 | 4.0 | 13.9 | 0.8 |
| −1 1 7 | 1.4300 | 65.19 | 2 | 22.5 | 0.5 | 26.4 | 3.0 |
| 1 2 5 | 1.4238 | 65.50 | 2 | 6.7 | 0.0 | 26.3 | 2.9 |
| 1 1 6 | 1.4233 | 65.53 | 2 | 21.0 | 0.4 | 30.4 | 3.9 |
| −3 2 4 | 1.4196 | 65.72 | 2 | 60.0 | 3.4 | 52.4 | 11.5 |
| 3 0 2 | 1.4099 | 66.23 | 2 | 44.8 | 1.9 | 20.2 | 1.7 |
| 0 1 7 | 1.3989 | 66.82 | 2 | 10.1 | 0.1 | 35.8 | 5.3 |
| −2 3 5 | 1.3952 | 67.02 | 2 | 44.2 | 1.8 | 29.0 | 3.4 |
| 0 3 5 | 1.3881 | 67.41 | 2 | 53.9 | 2.6 | 19.9 | 1.6 |
| −3 3 3 | 1.3755 | 68.11 | 2 | 65.8 | 3.8 | 7.4 | 0.2 |
| −3 1 5 | 1.3674 | 68.57 | 2 | 15.6 | 0.2 | 23.4 | 2.2 |
| 2 3 −1 | 1.3449 | 69.89 | 2 | 59.1 | 2.9 | 41.3 | 6.6 |

### Limits

As a test, six supercells were drawn from the harmonic phonons' own distribution of displacements, with zero-point motion. This is the rms force that the harmonic constants miss in them, as a share of the whole, at the first of 100, 300 and 600 K where it passes 40%. The test's supercell is smaller than the phonons', and has harmonic constants of its own. A large share need not shift an element's mean frequency much.

| T (K) | All atoms of S57 | B | O | S | V |
| --- | --- | --- | --- | --- | --- |
| 600 | 31% | 29% | 30% | 45% | 32% |

Texture, absorption, anomalous scattering and diffuse scattering are left out. The peaks' angles have no error bar, since the learned potential's relaxed structure is too far from DFT's for their lines to be compared. Neutrons are strongly absorbed by natural B, and that absorption is left out. For these phonons DFT's structure of S57 was relaxed afresh in the learned potential, which changed it by 5.4% in volume and up to 0.34 Å in an atom's place. Only the thermal motion and expansion come from the result, which can differ from the search's structure too. For S in S57 45% of the rms force isn't harmonic at 600 K, so that element's motion is rough from there. No separate long-range electric term is added to the phonons, so the splitting of longitudinal from transverse optical modes is missing at Γ and rough near it.

## Local structure and the atoms' vibrations of polymorph S57

The phonons here are calculated in the learned interatomic potential that was used for the structure search.

Total scattering and X-ray absorption fine structure see distances between atoms, blurred by vibration. Neighbours tend to move together, so the blur is less than their separate motions would give. For two atoms joined by the unit vector d, the mean square relative displacement is σ² = d·U₁·d + d·U₂·d − 2⟨(d·u₁)(d·u₂)⟩, where U is an atom's own mean square displacement and the last term is summed over all the phonons with their phases.

### Polymorph S57

The phonons are the learned potential's, from a supercell of 2952 atoms and a mesh of 12×10×6 wave vectors. Distances are those of its static structure, with no thermal expansion.

#### Near contacts

Each row is a set of contacts that symmetry makes equal, in the first shell of its two elements. Two elements are listed if their shortest distance is within 1.25 times the larger of their nearest-neighbour distances. A shell ends at the widest gap in their distances that begins within 1.35 times the shortest. σ² is in Å². The last column is the share of the two atoms' separate motion at 300 K that their moving together removes.

| Pair | Length (Å) | In the primitive cell | σ² at 20 K | σ² at 100 K | σ² at 200 K | σ² at 300 K | σ² at 450 K | σ² at 600 K | Correlation |
| --- | --- | --- | --- | --- | --- | --- | --- | --- | --- |
| B–O | 1.354 | 2 | 0.0021 | 0.0021 | 0.0021 | 0.0021 | 0.0022 | 0.0024 | 82% |
| B–O | 1.389 | 2 | 0.0023 | 0.0023 | 0.0023 | 0.0023 | 0.0025 | 0.0027 | 75% |
| B–O | 1.394 | 2 | 0.0023 | 0.0023 | 0.0024 | 0.0024 | 0.0026 | 0.0028 | 75% |
| B–O | 1.430 | 2 | 0.0026 | 0.0026 | 0.0027 | 0.0027 | 0.0030 | 0.0034 | 79% |
| B–O | 1.442 | 2 | 0.0027 | 0.0027 | 0.0028 | 0.0029 | 0.0032 | 0.0036 | 66% |
| B–O | 1.442 | 2 | 0.0027 | 0.0027 | 0.0027 | 0.0028 | 0.0031 | 0.0035 | 78% |
| B–O | 1.647 | 2 | 0.0056 | 0.0058 | 0.0068 | 0.0083 | 0.0109 | 0.0138 | 44% |
| V–O | 1.684 | 2 | 0.0018 | 0.0018 | 0.0018 | 0.0019 | 0.0022 | 0.0025 | 91% |
| V–O | 1.839 | 2 | 0.0024 | 0.0024 | 0.0026 | 0.0029 | 0.0036 | 0.0045 | 79% |
| V–O | 1.864 | 2 | 0.0021 | 0.0021 | 0.0022 | 0.0024 | 0.0029 | 0.0035 | 84% |
| V–O | 1.886 | 2 | 0.0023 | 0.0023 | 0.0024 | 0.0026 | 0.0032 | 0.0039 | 79% |
| V–O | 1.942 | 2 | 0.0024 | 0.0024 | 0.0026 | 0.0030 | 0.0037 | 0.0046 | 78% |
| V–O | 1.984 | 2 | 0.0024 | 0.0025 | 0.0028 | 0.0032 | 0.0041 | 0.0051 | 60% |
| V–O | 2.003 | 2 | 0.0026 | 0.0027 | 0.0030 | 0.0035 | 0.0045 | 0.0056 | 60% |
| V–O | 2.010 | 2 | 0.0026 | 0.0027 | 0.0030 | 0.0035 | 0.0044 | 0.0055 | 61% |
| V–O | 2.049 | 2 | 0.0029 | 0.0029 | 0.0033 | 0.0039 | 0.0050 | 0.0062 | 58% |
| S–S | 2.010 | 2 | 0.0019 | 0.0019 | 0.0020 | 0.0023 | 0.0028 | 0.0034 | 95% |
| S–S | 2.181 | 1 | 0.0029 | 0.0030 | 0.0036 | 0.0045 | 0.0062 | 0.0079 | 85% |
| V–S | 2.369 | 2 | 0.0024 | 0.0025 | 0.0029 | 0.0037 | 0.0050 | 0.0064 | 80% |
| V–S | 2.540 | 2 | 0.0033 | 0.0037 | 0.0051 | 0.0068 | 0.0097 | 0.0127 | 71% |

Where a shell is narrow, a measurement sees its thermal σ² and the static variance of its lengths added together. By kind, and split at any gap of over 0.2 Å, these are:

| Pair | Contacts in the primitive cell | Mean length (Å) | Static variance (Å²) | Thermal σ² at 20 K (Å²) | At 300 K | Range of lengths (Å) | Range of σ² at 300 K |
| --- | --- | --- | --- | --- | --- | --- | --- |
| B–O from 1.35 Å | 12 | 1.409 | 0.0010 | 0.0025 | 0.0026 | 1.354 to 1.442 | 0.0021 to 0.0029 |
| B–O from 1.65 Å | 2 | 1.647 | 0.0000 | 0.0056 | 0.0083 | 1.647 to 1.647 | 0.0083 to 0.0083 |
| V–O | 18 | 1.918 | 0.0114 | 0.0024 | 0.0030 | 1.684 to 2.049 | 0.0019 to 0.0039 |
| S–S | 3 | 2.067 | 0.0065 | 0.0022 | 0.0030 | 2.010 to 2.181 | 0.0023 to 0.0045 |
| V–S | 4 | 2.455 | 0.0073 | 0.0028 | 0.0053 | 2.369 to 2.540 | 0.0037 to 0.0068 |

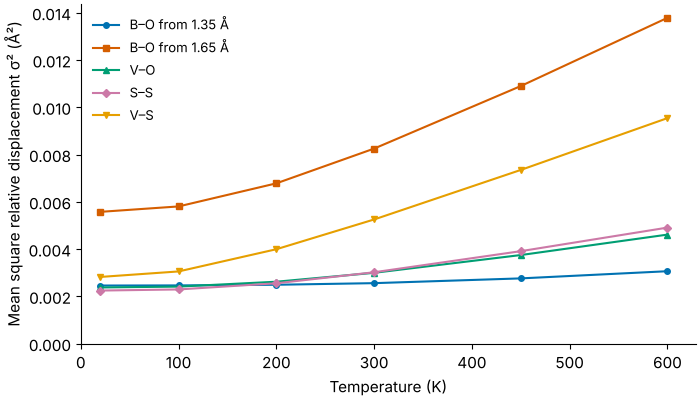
The mean σ² of each kind of near contact in S57. A stiff bond has a small value that rises slowly.

#### Pair distribution

Every pair within 13.5 Å adds a Gaussian of variance σ² at its distance. With ρᵢⱼ(r) the pairs of two elements per Å and per atom, each counted from both of its atoms, ρ the atoms per Å³ and w an element's weight, G(r) = Σ wᵢ·wⱼ·ρᵢⱼ(r)/(⟨w⟩²·r) − 4πr·ρ. Here ρ = 1/12.923. For X-rays w is taken as the atomic number, and for neutrons it is the natural element's scattering length in pymatgen's table. That length is negative for V, whose pairs with the other elements give negative peaks. At 300 K, in 1/Å²:

| r (Å) | X-rays | neutrons |
| --- | --- | --- |
| 1.20 | −1.17 | −1.16 |
| 1.30 | −0.95 | 0.52 |
| 1.40 | 0.08 | 6.74 |
| 1.50 | −0.97 | 1.26 |
| 1.60 | −1.21 | −0.83 |
| 1.70 | −0.30 | −1.13 |
| 1.80 | −0.17 | −1.71 |
| 1.90 | 1.82 | −2.12 |
| 2.00 | 3.01 | −1.94 |
| 2.10 | −0.51 | −2.02 |
| 2.20 | −1.52 | −1.61 |
| 2.30 | −0.68 | 0.62 |
| 2.40 | 0.51 | 3.23 |
| 2.50 | −0.50 | 1.13 |
| 2.60 | −0.80 | 0.34 |
| 2.70 | −1.78 | −0.09 |
| 2.80 | −1.59 | −0.15 |
| 2.90 | −0.28 | −0.59 |
| 3.00 | 0.39 | −0.62 |
| 3.10 | 0.30 | −0.10 |
| 3.20 | 0.54 | −0.13 |
| 3.30 | 0.53 | −0.48 |
| 3.40 | 0.26 | 0.06 |
| 3.50 | 0.25 | 1.30 |
| 3.60 | 0.27 | 1.35 |
| 3.70 | −0.39 | 0.54 |
| 3.80 | −0.30 | 1.00 |
| 3.90 | 0.32 | 1.44 |
| 4.00 | 0.71 | 0.26 |
| 4.10 | 1.00 | −0.72 |
| 4.20 | 0.72 | −0.91 |
| 4.30 | 0.26 | −1.21 |
| 4.40 | −0.42 | −1.43 |
| 4.50 | −1.08 | −1.29 |
| 4.60 | −1.57 | −1.14 |
| 4.70 | −1.56 | −0.17 |
| 4.80 | −0.51 | 0.66 |
| 4.90 | 0.75 | 0.65 |
| 5.00 | 0.99 | 0.08 |
| 5.10 | 0.41 | −0.13 |
| 5.20 | −0.07 | −0.09 |
| 5.30 | 0.59 | −0.07 |
| 5.40 | 1.11 | −0.24 |
| 5.50 | 0.65 | −0.62 |
| 5.60 | −0.27 | −0.78 |
| 5.70 | −1.20 | −0.90 |
| 5.80 | −1.35 | −0.99 |
| 5.90 | −0.75 | −0.90 |
| 6.00 | −0.15 | 0.15 |
| 6.10 | 0.65 | 2.13 |
| 6.20 | 1.17 | 2.60 |
| 6.30 | 0.19 | 1.00 |
| 6.40 | −0.08 | 0.29 |
| 6.50 | 0.71 | 0.38 |
| 6.60 | 1.85 | 0.87 |
| 6.70 | 2.18 | 1.54 |
| 6.80 | 0.72 | 1.11 |
| 6.90 | −0.57 | 0.21 |
| 7.00 | −0.88 | −0.32 |
| 7.10 | −0.67 | −0.85 |
| 7.20 | −0.27 | −1.09 |
| 7.30 | −0.11 | −0.20 |
| 7.40 | 0.17 | 0.96 |
| 7.50 | −0.02 | 1.08 |
| 7.60 | −0.65 | 0.80 |
| 7.70 | −0.91 | 0.41 |
| 7.80 | −0.75 | −0.10 |
| 7.90 | −0.47 | −0.53 |
| 8.00 | −0.30 | −0.75 |

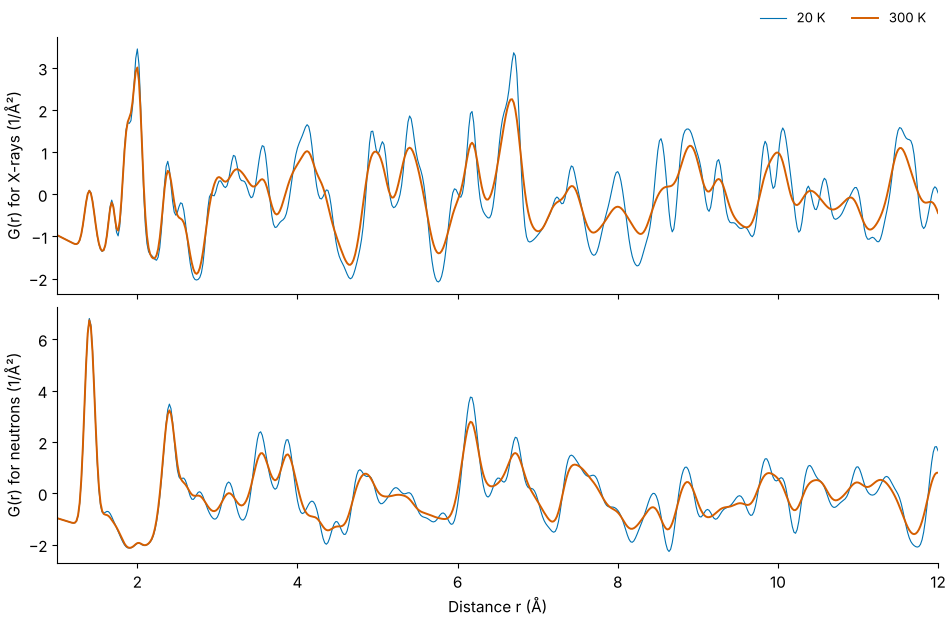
The reduced pair distribution function of S57 at 20 and 300 K, weighted for X-rays and for neutrons. The peaks' widths come from harmonic vibration alone, with no instrument's blur.

#### Kinetic energies and isotopes

An atom's kinetic energy K is half of its share of every mode's energy, and its mean force constant is its mass times its mean square angular frequency. K exceeds the classical 3kT/2 by an amount that, when hot, goes as the force constant over the mass, so among one element's sites the stiffest draws the heavy isotopes most. Modes too soft to count elsewhere are given their classical energy here. For a nominal isotope one unit heavier than the element's mean mass m, whether or not it has one, ln β = (K/kT − 3/2)/(m + 1), to first order in the mass. For the first site below at 300 K that is (78.149/25.852 − 1.5)/(10.81 + 1) = 128.95×10⁻³. Between two phases at equilibrium the difference of their 1000 ln β is the vibrational part of the fractionation, per thousand. In the heaviest elements the nucleus's size matters more.

| Element | Atoms | Nearest neighbour (Å) | K at 20 K (meV) | K at 300 K | K at 600 K | Force constant (N/m) | 1000 ln β at 300 K | At 600 K |
| --- | --- | --- | --- | --- | --- | --- | --- | --- |
| B | 2 | 1.430 | 72.001 | 78.149 | 101.275 | 442 | 128.95 | 38.84 |
| B | 2 | 1.354 | 82.706 | 88.104 | 108.745 | 601 | 161.56 | 51.08 |
| O | 2 | 1.389 | 49.903 | 61.601 | 90.849 | 362 | 51.94 | 15.12 |
| O | 2 | 1.442 | 50.325 | 61.257 | 90.410 | 345 | 51.15 | 14.63 |
| O | 2 | 1.442 | 50.761 | 61.839 | 90.778 | 356 | 52.48 | 15.04 |
| O | 2 | 1.354 | 50.451 | 63.415 | 92.536 | 419 | 56.06 | 17.04 |
| O | 2 | 1.394 | 51.499 | 62.330 | 91.257 | 372 | 53.59 | 15.59 |
| O | 2 | 1.684 | 40.678 | 55.086 | 86.681 | 242 | 37.11 | 10.38 |
| S | 2 | 2.010 | 22.072 | 44.655 | 80.667 | 161 | 6.88 | 1.82 |
| S | 2 | 2.010 | 24.757 | 45.641 | 81.184 | 188 | 8.03 | 2.12 |
| V | 2 | 1.684 | 30.784 | 48.938 | 83.095 | 463 | 7.57 | 2.06 |
| V | 2 | 1.839 | 28.818 | 47.449 | 82.208 | 386 | 6.46 | 1.73 |

### Limits

As a test, six supercells were drawn from the harmonic phonons' own distribution of displacements, with zero-point motion. This is the rms force that the harmonic constants miss in them, as a share of the whole, at the first of 100, 300 and 600 K where it passes 40%. The test's supercell is smaller than the phonons', and has harmonic constants of its own. A large share need not shift an element's mean frequency much.

| T (K) | All atoms of S57 | B | O | S | V |
| --- | --- | --- | --- | --- | --- |
| 600 | 31% | 29% | 30% | 45% | 32% |

The motion is harmonic, so the peaks are symmetric. These values have no error bar of their own. For these phonons DFT's structure of S57 was relaxed afresh in the learned potential, which changed it by 5.4% in volume and up to 0.34 Å in an atom's place. The phonons are those of the result, which can differ from the search's structure too. For S in S57 45% of the rms force isn't harmonic at 600 K, so that element's motion is rough from there. No separate long-range electric term is added to the phonons, so the splitting of longitudinal from transverse optical modes is missing at Γ and rough near it. Neutrons are strongly absorbed by natural B, and that absorption is left out.

